# Simulated properties of SrEuCdSe3O9, polymorph F1 (part 1 of 5)

The nominal charges in SrEuCdSe3O9 are Sr +2, Eu +2, Cd +2, Se +4 and O -2. A structure search gave the polymorphs and their orderings their names. “The learned potential” is the interatomic potential of that search. PET-MAD and PET-OMat are open learned potentials, and are named wherever they're used. Our DFT code, like VASP, is a plane-wave DFT code. These logs supplement a report on the compound, whose other calculations supply the inputs that aren't derived here.

F1-1, one ordering of polymorph F1, as relaxed in r²SCAN+rVV10 with no U, in fractional coordinates:
P1; a 9.462, b 9.638, c 10.857, α 83.6, β 81.4, γ 65.1
Sr 0.477 0.623 0.749
Sr 0.572 0.714 0.342
Sr 0.765 0.612 0.983
Sr 0.849 0.711 0.571
Eu 0.194 0.043 0.915
Eu 0.819 0.960 0.092
Eu 0.903 0.059 0.681
Eu 0.096 0.953 0.323
Cd 0.239 0.390 0.997
Cd 0.431 0.277 0.666
Cd 0.516 0.363 0.242
Cd 0.153 0.306 0.419
Se 0.568 0.935 0.828
Se 0.023 0.379 0.766
Se 0.650 0.285 0.897
Se 0.100 0.736 0.835
Se 0.919 0.271 0.163
Se 0.350 0.690 0.109
Se 0.990 0.614 0.225
Se 0.434 0.071 0.170
Se 0.233 0.597 0.494
Se 0.678 0.058 0.436
Se 0.316 0.979 0.556
Se 0.753 0.395 0.502
O 0.636 0.041 0.719
O 0.634 0.238 0.053
O 0.460 0.364 0.858
O 0.038 0.428 0.612
O 0.335 0.147 0.558
O 0.035 0.627 0.942
O 0.329 0.523 0.104
O 0.352 0.233 0.252
O 0.332 0.133 0.043
O 0.212 0.299 0.807
O 0.317 0.437 0.410
O 0.334 0.534 0.622
O 0.997 0.366 0.050
O 0.956 0.556 0.377
O 0.803 0.700 0.181
O 0.374 0.755 0.958
O 0.680 0.447 0.886
O 0.359 0.952 0.251
O 0.654 0.895 0.428
O 0.669 0.579 0.554
O 0.652 0.427 0.377
O 0.538 0.608 0.149
O 0.655 0.756 0.769
O 0.677 0.902 0.948
O 0.306 0.719 0.416
O 0.293 0.915 0.707
O 0.127 0.058 0.516
O 0.714 0.112 0.284
O 0.012 0.779 0.237
O 0.673 0.301 0.615
O 0.996 0.215 0.777
O 0.012 0.914 0.897
O 0.990 0.774 0.716
O 0.866 0.976 0.481
O 0.003 0.086 0.109
O 0.023 0.235 0.286
Sr has 7 O at 2.44–2.70 Å; Eu has 7 O at 2.42–2.70 Å; Cd has 6 or 7 O at 2.27–2.60 Å; Se has 3 O at 1.69–1.74 Å.
By those neighbours, the Sr polyhedra share corners and edges with one another and form chains; the Eu polyhedra share corners and edges with one another and form chains; the Cd polyhedra share corners and edges with one another and form chains; no two Se share an anion. All the bonds between cations and anions together form a three-dimensional network.

A calculation below may use another cell or other axes, or relax the structure again.

## Charges and bonding of SrEuCdSe3O9 in polymorph F1

Values are weighted means over 2 orderings of this polymorph, ordering F1-1 (P1) (74%) and ordering F1-107 (P1) (17%), which together stand for 90% of its weight at 300 K. Each one's share includes the orderings that it stands for, which have no DFT of their own.

Bader's analysis divides space at the surfaces across which the electron density has no gradient, so that each nucleus has a basin. The basins were found in the density of all electrons, rebuilt from the projector-augmented waves, with the weights of Yu and Trinkle in critic2. The smooth valence density was then added up in them, since a grid can't resolve the cusps at the nuclei.

### Ordering F1-1 (P1)

The cell has 60 atoms, and these vectors in Å, which fix the axes x, y and z and all fractional coordinates: a₁ = (9.4621, 0.0134, -0.0086); a₂ = (4.0382, 8.7516, -0.0027); a₃ = (1.6338, 0.5773, 10.7177). The density is that of r²SCAN+rVV10 in VASP at 600 eV, on a 2×2×2 mesh of k-points, and is tabulated on a grid of 144×144×160 points. A Hubbard U − J of 5.8 eV on the f shell of Eu is added, as calculated in VASP for this composition, chosen within the range tried to match HSE06's gap, and the structure is kept as it was relaxed, without a U and with the relaxation's own spins. The spins are in the lowest collinear order that was found for a cell of 60 atoms, with all parallel.

```
       N       E                     dE             d eps       ncg     rms          rms(c)
DAV:   1     0.681551256363E+04    0.68155E+04   -0.21329E+05  9728   0.187E+03
DAV:   2     0.541631895491E+03   -0.62739E+04   -0.56864E+04 13352   0.827E+02
DAV:   3    -0.812626173666E+03   -0.13543E+04   -0.12786E+04 15168   0.330E+02
DAV:   4    -0.954499113621E+03   -0.14187E+03   -0.13809E+03 15784   0.115E+02
DAV:   5    -0.964892626744E+03   -0.10394E+02   -0.10218E+02 16432   0.320E+01
DAV:   6    -0.965753693795E+03   -0.86107E+00   -0.85329E+00 16784   0.896E+00    0.869E+01
DAV:   7    -0.803818166909E+03    0.16194E+03   -0.48622E+01 14560   0.288E+01    0.582E+01
DAV:   8    -0.790825262249E+03    0.12993E+02   -0.12104E+02 15344   0.349E+01    0.487E+01
DAV:   9    -0.793139058574E+03   -0.23138E+01   -0.16305E+01 16056   0.117E+01    0.412E+01
DAV:  10    -0.792832039587E+03    0.30702E+00   -0.20701E+00 16232   0.689E+00    0.352E+01
DAV:  11    -0.793318235445E+03   -0.48620E+00   -0.57519E+00 15744   0.119E+01    0.264E+01
DAV:  12    -0.793044879857E+03    0.27336E+00   -0.15350E+00 15056   0.559E+00    0.983E+00
DAV:  13    -0.793018683809E+03    0.26196E-01   -0.58651E-01 17624   0.245E+00    0.542E+00
DAV:  14    -0.793027131729E+03   -0.84479E-02   -0.24460E-01 17448   0.169E+00    0.291E+00
DAV:  15    -0.793046600967E+03   -0.19469E-01   -0.11603E-01 18096   0.114E+00    0.149E+00
DAV:  16    -0.793053863772E+03   -0.72628E-02   -0.58276E-02 19176   0.598E-01    0.157E+00
DAV:  17    -0.793057554399E+03   -0.36906E-02   -0.31817E-02 18792   0.438E-01    0.672E-01
DAV:  18    -0.793059304449E+03   -0.17500E-02   -0.19575E-02 19120   0.324E-01    0.393E-01
DAV:  19    -0.793060494764E+03   -0.11903E-02   -0.12351E-02 19016   0.230E-01    0.255E-01
DAV:  20    -0.793061274603E+03   -0.77984E-03   -0.76162E-03 19080   0.162E-01    0.221E-01
DAV:  21    -0.793061686502E+03   -0.41190E-03   -0.47595E-03 17952   0.131E-01    0.108E-01
DAV:  22    -0.793061979042E+03   -0.29254E-03   -0.32333E-03 17488   0.104E-01    0.381E-02
DAV:  23    -0.793062181488E+03   -0.20245E-03   -0.20308E-03 12896   0.752E-02    0.534E-02
DAV:  24    -0.793062311407E+03   -0.12992E-03   -0.13450E-03 11184   0.547E-02    0.215E-02
DAV:  25    -0.793062396044E+03   -0.84637E-04   -0.85416E-04  9464   0.441E-02    0.255E-02
DAV:  26    -0.793062447782E+03   -0.51738E-04   -0.54931E-04  8056   0.348E-02    0.165E-02
DAV:  27    -0.793062480203E+03   -0.32421E-04   -0.34757E-04  7464   0.277E-02    0.664E-03
DAV:  28    -0.793062504546E+03   -0.24342E-04   -0.23437E-04  6904   0.227E-02    0.133E-02
DAV:  29    -0.793062518032E+03   -0.13487E-04   -0.15169E-04  6664   0.196E-02
   1 F= -.79306252E+03 E0= -.79306252E+03  d E =-.115491E-31  mag=    28.0000
```

This is critic2's table, with the atoms in order of atomic number. Volumes are in bohr³, each of 0.14818 Å³. The last column has the valence electrons in each basin, and the columns cp, ncp and mult, which label the sites, aren't used. Nor are Pop and Lap, the sums of the whole density and its Laplacian, which the cusps spoil.

```
* Integrated atomic properties
# Integrable properties 1 to 4
# Id   cp   ncp   Name  Z   mult     Volume            Pop             Lap          electrons
  1    1    1      O    8   --   9.39569383E+01  9.16377977E+00 -6.46747670E+00  7.14790625E+00
  2    2    2      O    8   --   9.35704044E+01  9.11629180E+00 -1.15513661E+00  7.14391137E+00
  3    3    3      O    8   --   9.18510653E+01  9.14488147E+00 -9.81540693E-02  7.15291198E+00
  4    4    4      O    8   --   9.54599382E+01  9.15886692E+00 -5.41554717E-01  7.14989437E+00
  5    5    5      O    8   --   9.38833157E+01  9.11246771E+00  2.38861353E+00  7.13121786E+00
  6    6    6      O    8   --   9.59581194E+01  9.17006204E+00 -2.83756034E+00  7.15560733E+00
  7    7    7      O    8   --   9.42725447E+01  9.11519392E+00  1.16928240E+00  7.13267347E+00
  8    8    8      O    8   --   9.36907374E+01  9.10572523E+00 -1.75346493E-01  7.12768333E+00
  9    9    9      O    8   --   9.54624181E+01  9.23057470E+00  4.27792210E-01  7.15501011E+00
  10   10   10     O    8   --   9.00045970E+01  9.17332212E+00  3.65689372E-01  7.14695492E+00
  11   11   11     O    8   --   9.41104860E+01  9.11211333E+00 -1.77656295E+00  7.12813161E+00
  12   12   12     O    8   --   9.81017907E+01  9.16514868E+00  1.20433817E-02  7.16421065E+00
  13   13   13     O    8   --   9.43373554E+01  9.16807465E+00 -1.95500277E+00  7.16592665E+00
  14   14   14     O    8   --   9.39641091E+01  9.16974882E+00 -5.65151278E-01  7.15981562E+00
  15   15   15     O    8   --   9.92123060E+01  9.22245565E+00  2.93579206E+00  7.21974791E+00
  16   16   16     O    8   --   1.02038761E+02  9.20148334E+00 -5.91508770E-02  7.18393610E+00
  17   17   17     O    8   --   1.01834340E+02  9.21034701E+00  2.65332852E+00  7.19411997E+00
  18   18   18     O    8   --   1.00219030E+02  9.23346961E+00 -2.04777015E+00  7.18552902E+00
  19   19   19     O    8   --   1.04568584E+02  9.19588588E+00  3.33644428E+00  7.20517835E+00
  20   20   20     O    8   --   1.00933881E+02  9.19061151E+00  3.02301899E-01  7.21935586E+00
  21   21   21     O    8   --   9.93468366E+01  9.13912645E+00 -4.66201370E-01  7.16187542E+00
  22   22   22     O    8   --   9.97065098E+01  9.19317542E+00 -8.02188337E-01  7.18631914E+00
  23   23   23     O    8   --   1.01123691E+02  9.24333656E+00  1.55263417E-01  7.21385405E+00
  24   24   24     O    8   --   1.02699266E+02  9.18111730E+00  5.43092690E-01  7.18991708E+00
  25   25   25     O    8   --   1.00625154E+02  9.16318982E+00 -3.53466860E-01  7.18661200E+00
  26   26   26     O    8   --   1.01402230E+02  9.22851317E+00  1.97536807E-01  7.18232559E+00
  27   27   27     O    8   --   9.60276763E+01  9.14003542E+00  1.87331826E+00  7.17050298E+00
  28   28   28     O    8   --   9.11250554E+01  9.15456375E+00 -5.62769158E-02  7.15076973E+00
  29   29   29     O    8   --   1.00867217E+02  9.25010285E+00  9.41534917E-01  7.18907489E+00
  30   30   30     O    8   --   9.24591820E+01  9.14418343E+00 -1.54224671E+00  7.16139313E+00
  31   31   31     O    8   --   9.74609136E+01  9.18136230E+00  8.00035586E-01  7.17548203E+00
  32   32   32     O    8   --   9.62020159E+01  9.15875978E+00  6.39305203E-01  7.19170249E+00
  33   33   33     O    8   --   1.03002542E+02  9.16276218E+00 -7.65488455E-01  7.19220757E+00
  34   34   34     O    8   --   9.70970546E+01  9.20760548E+00  3.11151217E-01  7.20776924E+00
  35   35   35     O    8   --   9.58613214E+01  9.15857683E+00  3.98764389E+00  7.19454720E+00
  36   36   36     O    8   --   9.69069388E+01  9.18714807E+00  2.18212613E+00  7.15235631E+00
  37   37   37     Se   34  --   9.55780449E+01  3.04886763E+01 -2.54202727E-01  4.05482942E+00
  38   38   38     Se   34  --   9.93763507E+01  3.05779827E+01 -6.42777909E-01  4.05556109E+00
  39   39   39     Se   34  --   9.69075007E+01  3.05660744E+01 -2.49271721E+00  4.04865528E+00
  40   40   40     Se   34  --   9.66401158E+01  3.06420654E+01 -1.03905132E-01  4.05666120E+00
  41   41   41     Se   34  --   9.97369583E+01  3.29397007E+01  1.98760961E-01  4.04791662E+00
  42   42   42     Se   34  --   9.99450959E+01  3.04791807E+01 -1.18520823E+00  4.05112056E+00
  43   43   43     Se   34  --   9.50496789E+01  3.09022441E+01 -1.40989127E+00  4.02431533E+00
  44   44   44     Se   34  --   9.67889539E+01  3.10815389E+01  1.14839131E+00  4.04148588E+00
  45   45   45     Se   34  --   9.69648208E+01  3.15427930E+01 -3.91230897E-01  4.03924282E+00
  46   46   46     Se   34  --   9.47851801E+01  3.10367379E+01 -2.83368442E+00  4.02501923E+00
  47   47   47     Se   34  --   1.01178655E+02  3.12631185E+01 -2.58243310E+00  4.05884829E+00
  48   48   48     Se   34  --   9.88267711E+01  3.09025683E+01  4.48452969E-01  4.03803995E+00
  49   49   49     Sr   38  --   1.10969929E+02  3.49436144E+01  1.68475892E-02  8.34248866E+00
  50   50   50     Sr   38  --   1.09643703E+02  3.51728627E+01  6.83200476E-01  8.34316806E+00
  51   51   51     Sr   38  --   1.11546055E+02  3.61603043E+01  3.47289778E+00  8.34314986E+00
  52   52   52     Sr   38  --   1.11023512E+02  3.47526711E+01 -2.09617230E-01  8.34389274E+00
  53   53   53     Cd   48  --   1.00116329E+02  4.48571333E+01  1.24594705E+00  1.06057789E+01
  54   54   54     Cd   48  --   9.99505304E+01  4.50206606E+01  1.73441576E+00  1.06080216E+01
  55   55   55     Cd   48  --   9.76379850E+01  4.49432277E+01  3.64306563E-01  1.05909670E+01
  56   56   56     Cd   48  --   9.78532823E+01  5.31259421E+01  5.69947072E-02  1.05913590E+01
  57   57   57     Eu   63  --   1.19355948E+02  5.92137873E+01 -8.35660009E-01  1.53780875E+01
  58   58   58     Eu   63  --   1.19381565E+02  6.09873451E+01 -7.74784595E+00  1.53793232E+01
  59   59   59     Eu   63  --   1.19683362E+02  6.05245591E+01  5.82110317E+00  1.53795975E+01
  60   60   60     Eu   63  --   1.17850518E+02  5.94107248E+01  1.94029559E+00  1.53760373E+01
------------------------------------------------------------------------------------------------
  Sum                            5.98613517E+03  1.27178958E+03 -7.45425943E-12  4.43999999E+02
```

critic2 took 9.2 s, reading the grids included, with 16 threads (AMD EPYC).

The basins hold 444.000 of the cell's 444 valence electrons, and fill 887.05 of its 887.05 Å³. An atom's charge is the valence count that the calculation gives it, less the electrons N in its basin. Its radius is that of a sphere of the basin's volume.

The moments are sums of VASP's spin density in soft-edged spheres round the atoms, as large as can be without overlapping (radii Eu 1.10 Å). They miss the spin between the spheres, so they can lie below VASP's projected moments.

| Site | Atoms | Fractional position | Valence | N | Charge (e) | Volume (Å³) | Radius (Å) | Moment in a sphere (μB) |
| --- | --- | --- | --- | --- | --- | --- | --- | --- |
| Sr1 | 1 | 0.477 0.623 0.749 | 10 | 8.342 | +1.658 | 16.44 | 1.58 | 0.00 |
| Sr2 | 1 | 0.572 0.714 0.342 | 10 | 8.343 | +1.657 | 16.25 | 1.57 | 0.00 |
| Sr3 | 1 | 0.765 0.612 0.983 | 10 | 8.343 | +1.657 | 16.53 | 1.58 | 0.00 |
| Sr4 | 1 | 0.849 0.711 0.571 | 10 | 8.344 | +1.656 | 16.45 | 1.58 | 0.00 |
| Eu1 | 1 | 0.194 0.043 0.915 | 17 | 15.378 | +1.622 | 17.69 | 1.62 | +6.78 |
| Eu2 | 1 | 0.819 0.960 0.092 | 17 | 15.379 | +1.621 | 17.69 | 1.62 | +6.78 |
| Eu3 | 1 | 0.903 0.059 0.681 | 17 | 15.380 | +1.620 | 17.74 | 1.62 | +6.78 |
| Eu4 | 1 | 0.096 0.953 0.323 | 17 | 15.376 | +1.624 | 17.46 | 1.61 | +6.78 |
| Cd1 | 1 | 0.239 0.390 0.997 | 12 | 10.606 | +1.394 | 14.84 | 1.52 | 0.00 |
| Cd2 | 1 | 0.431 0.277 0.666 | 12 | 10.608 | +1.392 | 14.81 | 1.52 | 0.00 |
| Cd3 | 1 | 0.516 0.363 0.242 | 12 | 10.591 | +1.409 | 14.47 | 1.51 | 0.00 |
| Cd4 | 1 | 0.153 0.306 0.419 | 12 | 10.591 | +1.409 | 14.50 | 1.51 | 0.00 |
| Se1 | 1 | 0.568 0.935 0.828 | 6 | 4.055 | +1.945 | 14.16 | 1.50 | 0.00 |
| Se2 | 1 | 0.023 0.379 0.766 | 6 | 4.056 | +1.944 | 14.73 | 1.52 | 0.00 |
| Se3 | 1 | 0.650 0.285 0.897 | 6 | 4.049 | +1.951 | 14.36 | 1.51 | 0.00 |
| Se4 | 1 | 0.100 0.736 0.835 | 6 | 4.057 | +1.943 | 14.32 | 1.51 | 0.00 |
| Se5 | 1 | 0.919 0.271 0.163 | 6 | 4.048 | +1.952 | 14.78 | 1.52 | 0.00 |
| Se6 | 1 | 0.350 0.690 0.109 | 6 | 4.051 | +1.949 | 14.81 | 1.52 | 0.00 |
| Se7 | 1 | 0.990 0.614 0.225 | 6 | 4.024 | +1.976 | 14.08 | 1.50 | 0.00 |
| Se8 | 1 | 0.434 0.071 0.170 | 6 | 4.042 | +1.958 | 14.34 | 1.51 | 0.00 |
| Se9 | 1 | 0.233 0.597 0.494 | 6 | 4.039 | +1.961 | 14.37 | 1.51 | 0.00 |
| Se10 | 1 | 0.678 0.058 0.436 | 6 | 4.025 | +1.975 | 14.05 | 1.50 | 0.00 |
| Se11 | 1 | 0.316 0.979 0.556 | 6 | 4.059 | +1.941 | 14.99 | 1.53 | 0.00 |
| Se12 | 1 | 0.753 0.395 0.502 | 6 | 4.038 | +1.962 | 14.64 | 1.52 | 0.00 |
| O1 | 1 | 0.636 0.041 0.719 | 6 | 7.148 | -1.148 | 13.92 | 1.49 | -0.01 |
| O2 | 1 | 0.634 0.238 0.053 | 6 | 7.144 | -1.144 | 13.87 | 1.49 | -0.01 |
| O3 | 1 | 0.460 0.364 0.858 | 6 | 7.153 | -1.153 | 13.61 | 1.48 | 0.00 |
| O4 | 1 | 0.038 0.428 0.612 | 6 | 7.150 | -1.150 | 14.15 | 1.50 | 0.00 |
| O5 | 1 | 0.335 0.147 0.558 | 6 | 7.131 | -1.131 | 13.91 | 1.49 | 0.00 |
| O6 | 1 | 0.035 0.627 0.942 | 6 | 7.156 | -1.156 | 14.22 | 1.50 | 0.00 |
| O7 | 1 | 0.329 0.523 0.104 | 6 | 7.133 | -1.133 | 13.97 | 1.49 | 0.00 |
| O8 | 1 | 0.352 0.233 0.252 | 6 | 7.128 | -1.128 | 13.88 | 1.49 | 0.00 |
| O9 | 1 | 0.332 0.133 0.043 | 6 | 7.155 | -1.155 | 14.15 | 1.50 | -0.01 |
| O10 | 1 | 0.212 0.299 0.807 | 6 | 7.147 | -1.147 | 13.34 | 1.47 | -0.01 |
| O11 | 1 | 0.317 0.437 0.410 | 6 | 7.128 | -1.128 | 13.95 | 1.49 | 0.00 |
| O12 | 1 | 0.334 0.534 0.622 | 6 | 7.164 | -1.164 | 14.54 | 1.51 | 0.00 |
| O13 | 1 | 0.997 0.366 0.050 | 6 | 7.166 | -1.166 | 13.98 | 1.49 | 0.00 |
| O14 | 1 | 0.956 0.556 0.377 | 6 | 7.160 | -1.160 | 13.92 | 1.49 | 0.00 |
| O15 | 1 | 0.803 0.700 0.181 | 6 | 7.220 | -1.220 | 14.70 | 1.52 | -0.01 |
| O16 | 1 | 0.374 0.755 0.958 | 6 | 7.184 | -1.184 | 15.12 | 1.53 | -0.01 |
| O17 | 1 | 0.680 0.447 0.886 | 6 | 7.194 | -1.194 | 15.09 | 1.53 | 0.00 |
| O18 | 1 | 0.359 0.952 0.251 | 6 | 7.186 | -1.186 | 14.85 | 1.52 | -0.01 |
| O19 | 1 | 0.654 0.895 0.428 | 6 | 7.205 | -1.205 | 15.50 | 1.55 | 0.00 |
| O20 | 1 | 0.669 0.579 0.554 | 6 | 7.219 | -1.219 | 14.96 | 1.53 | 0.00 |
| O21 | 1 | 0.652 0.427 0.377 | 6 | 7.162 | -1.162 | 14.72 | 1.52 | 0.00 |
| O22 | 1 | 0.538 0.609 0.149 | 6 | 7.186 | -1.186 | 14.78 | 1.52 | 0.00 |
| O23 | 1 | 0.655 0.756 0.769 | 6 | 7.214 | -1.214 | 14.99 | 1.53 | 0.00 |
| O24 | 1 | 0.677 0.902 0.948 | 6 | 7.190 | -1.190 | 15.22 | 1.54 | -0.01 |
| O25 | 1 | 0.306 0.719 0.416 | 6 | 7.187 | -1.187 | 14.91 | 1.53 | -0.01 |
| O26 | 1 | 0.293 0.915 0.707 | 6 | 7.182 | -1.182 | 15.03 | 1.53 | -0.01 |
| O27 | 1 | 0.127 0.058 0.516 | 6 | 7.170 | -1.170 | 14.23 | 1.50 | -0.02 |
| O28 | 1 | 0.714 0.112 0.284 | 6 | 7.151 | -1.151 | 13.50 | 1.48 | -0.01 |
| O29 | 1 | 0.012 0.779 0.237 | 6 | 7.189 | -1.189 | 14.95 | 1.53 | -0.01 |
| O30 | 1 | 0.673 0.301 0.615 | 6 | 7.161 | -1.161 | 13.70 | 1.48 | -0.01 |
| O31 | 1 | 0.996 0.215 0.777 | 6 | 7.176 | -1.176 | 14.44 | 1.51 | -0.02 |
| O32 | 1 | 0.012 0.914 0.897 | 6 | 7.192 | -1.192 | 14.26 | 1.50 | -0.02 |
| O33 | 1 | 0.990 0.774 0.716 | 6 | 7.192 | -1.192 | 15.26 | 1.54 | -0.01 |
| O34 | 1 | 0.866 0.976 0.481 | 6 | 7.208 | -1.208 | 14.39 | 1.51 | -0.02 |
| O35 | 1 | 0.003 0.086 0.109 | 6 | 7.194 | -1.194 | 14.21 | 1.50 | -0.02 |
| O36 | 1 | 0.023 0.235 0.286 | 6 | 7.152 | -1.152 | 14.36 | 1.51 | -0.01 |

For an error bar the charges were found again in r²SCAN+U with lighter settings: 500 eV, a 1×1×1 mesh, a grid of 120×120×128 points and no rVV10.

```
* Integrated atomic properties
# Integrable properties 1 to 4
# Id   cp   ncp   Name  Z   mult     Volume            Pop             Lap          electrons
  1    1    1      O    8   --   9.38993930E+01  9.26599846E+00 -5.10929534E+00  7.14673402E+00
  2    2    2      O    8   --   9.33400632E+01  9.11628595E+00 -7.59149651E-01  7.14024804E+00
  3    3    3      O    8   --   9.18045561E+01  9.15787406E+00 -8.56266112E-01  7.15116234E+00
  4    4    4      O    8   --   9.52568287E+01  9.10257681E+00  1.53258503E-01  7.14629300E+00
  5    5    5      O    8   --   9.39535872E+01  9.07348839E+00  2.03314560E+00  7.13072522E+00
  6    6    6      O    8   --   9.59157290E+01  9.11032859E+00 -2.39571219E+00  7.15405590E+00
  7    7    7      O    8   --   9.43561844E+01  9.07511868E+00  2.15425081E+00  7.13220864E+00
  8    8    8      O    8   --   9.35713442E+01  9.13760351E+00  1.55289748E+00  7.12518290E+00
  9    9    9      O    8   --   9.53504309E+01  9.13190456E+00  4.75681747E-01  7.15373474E+00
  10   10   10     O    8   --   8.99206867E+01  9.11465775E+00  2.35755648E-02  7.14509407E+00
  11   11   11     O    8   --   9.39876555E+01  9.05694041E+00  3.81939077E+00  7.12542417E+00
  12   12   12     O    8   --   9.79967841E+01  9.15528119E+00  2.04370073E-01  7.16257322E+00
  13   13   13     O    8   --   9.42583191E+01  9.10676181E+00  6.68326938E-01  7.16438910E+00
  14   14   14     O    8   --   9.38121105E+01  9.13659442E+00  6.64365110E-01  7.15719437E+00
  15   15   15     O    8   --   9.91817502E+01  9.26269014E+00  1.77126796E+00  7.21908879E+00
  16   16   16     O    8   --   1.01936035E+02  9.11972945E+00  1.62517326E+00  7.18273650E+00
  17   17   17     O    8   --   1.01963172E+02  9.11595577E+00  8.45907970E+00  7.19306072E+00
  18   18   18     O    8   --   1.00302271E+02  9.29056270E+00 -3.53042100E-01  7.18496091E+00
  19   19   19     O    8   --   1.04733089E+02  9.17803021E+00  1.02369065E+01  7.20521888E+00
  20   20   20     O    8   --   1.00833370E+02  9.21698713E+00 -5.12425942E+00  7.21870616E+00
  21   21   21     O    8   --   9.92625540E+01  9.12178085E+00 -1.70306210E+00  7.16003160E+00
  22   22   22     O    8   --   9.96772496E+01  9.20885640E+00 -7.14946254E-01  7.18675654E+00
  23   23   23     O    8   --   1.01019476E+02  9.14090045E+00 -3.76036313E+00  7.21328305E+00
  24   24   24     O    8   --   1.02554826E+02  9.15990733E+00 -1.76365013E-01  7.18834094E+00
  25   25   25     O    8   --   1.00688753E+02  9.19636699E+00 -7.50543291E-01  7.18594160E+00
  26   26   26     O    8   --   1.01261198E+02  9.14865919E+00  1.32210318E+00  7.18087006E+00
  27   27   27     O    8   --   9.59787964E+01  9.34557698E+00  1.40008616E+00  7.17104827E+00
  28   28   28     O    8   --   9.09408240E+01  9.09752879E+00  1.00392311E+00  7.14808797E+00
  29   29   29     O    8   --   1.00992528E+02  9.12470611E+00  3.83987551E+00  7.18936756E+00
  30   30   30     O    8   --   9.23494473E+01  9.16574563E+00  4.85368618E+00  7.15967996E+00
  31   31   31     O    8   --   9.75874079E+01  9.11206497E+00  4.88468544E+00  7.17518679E+00
  32   32   32     O    8   --   9.60561525E+01  9.18680336E+00 -3.01699342E+00  7.19093846E+00
  33   33   33     O    8   --   1.02876644E+02  9.16338677E+00 -6.04385906E-01  7.19088283E+00
  34   34   34     O    8   --   9.70794986E+01  9.20135736E+00 -1.51054920E+00  7.20745194E+00
  35   35   35     O    8   --   9.57163643E+01  9.19178270E+00  3.67050253E+00  7.19401562E+00
  36   36   36     O    8   --   9.68170567E+01  9.11975214E+00 -5.81898355E-01  7.15091998E+00
  37   37   37     Se   34  --   9.56954238E+01  3.29487279E+01  2.48028306E-02  4.05890461E+00
  38   38   38     Se   34  --   9.93299051E+01  3.09025113E+01 -3.66359505E+00  4.05968719E+00
  39   39   39     Se   34  --   9.68678938E+01  3.54253744E+01 -5.67485552E+00  4.05295298E+00
  40   40   40     Se   34  --   9.67811337E+01  3.20023252E+01 -8.60394436E-01  4.06079924E+00
  41   41   41     Se   34  --   9.98591229E+01  3.05937427E+01 -1.31669861E+00  4.05114549E+00
  42   42   42     Se   34  --   9.98772753E+01  3.73729433E+01 -2.33648124E+00  4.05397670E+00
  43   43   43     Se   34  --   9.49398808E+01  3.08745770E+01 -2.96130989E+00  4.02758752E+00
  44   44   44     Se   34  --   9.68599524E+01  3.05885966E+01 -1.12790084E+00  4.04563306E+00
  45   45   45     Se   34  --   9.70783514E+01  3.07669358E+01 -3.11034554E-01  4.04386839E+00
  46   46   46     Se   34  --   9.46529687E+01  3.25010334E+01 -8.05449181E+00  4.02826959E+00
  47   47   47     Se   34  --   1.01116139E+02  3.06443598E+01 -2.34050680E+00  4.06217806E+00
  48   48   48     Se   34  --   9.89285151E+01  3.04694359E+01 -1.09678160E+00  4.04128447E+00
  49   49   49     Sr   38  --   1.11106125E+02  3.73377001E+01  4.23395127E+00  8.34239502E+00
  50   50   50     Sr   38  --   1.09781403E+02  3.47199537E+01 -1.00007813E-01  8.34317596E+00
  51   51   51     Sr   38  --   1.11671921E+02  3.50990229E+01  1.86107951E+00  8.34327126E+00
  52   52   52     Sr   38  --   1.11173954E+02  3.78579542E+01  8.06244164E+00  8.34406731E+00
  53   53   53     Cd   48  --   1.00225862E+02  4.43620713E+01 -1.56742632E+00  1.06052179E+01
  54   54   54     Cd   48  --   1.00065882E+02  4.58232715E+01 -6.05450315E+00  1.06076550E+01
  55   55   55     Cd   48  --   9.77966709E+01  4.56430224E+01 -1.31582202E+00  1.05921839E+01
  56   56   56     Cd   48  --   9.80221662E+01  4.46219716E+01 -5.30487190E+00  1.05926031E+01
  57   57   57     Eu   63  --   1.19573477E+02  5.95410538E+01  1.73262470E+00  1.53779560E+01
  58   58   58     Eu   63  --   1.19600419E+02  5.96013334E+01 -3.84593627E+00  1.53792612E+01
  59   59   59     Eu   63  --   1.19874571E+02  6.05640728E+01  4.71901631E+00  1.53791169E+01
  60   60   60     Eu   63  --   1.18024024E+02  5.72894947E+01 -1.01019112E-01  1.53752126E+01
------------------------------------------------------------------------------------------------
  Sum                            5.98613517E+03  1.27716203E+03  5.67454417E-12  4.43999998E+02
```

critic2 took 8.1 s, reading the grids included, with 16 threads (AMD EPYC).

Then they were found with those settings in the hybrid HSE06, with no U.

```
       N       E                     dE             d eps       ncg     rms          rms(c)
DAV:   1    -0.522368069438E+03   -0.52237E+03   -0.91557E+00  1216   0.111E+01    0.849E+00
DAV:   2    -0.522539431716E+03   -0.17136E+00   -0.11304E+00  1792   0.398E+00    0.105E+01
DAV:   3    -0.522545019707E+03   -0.55880E-02   -0.10379E-01  1888   0.862E-01    0.957E+00
DAV:   4    -0.522541019281E+03    0.40004E-02   -0.21767E-02  1552   0.351E-01    0.783E+00
DAV:   5    -0.522538221530E+03    0.27978E-02   -0.78897E-03  1040   0.239E-01    0.600E+00
DAV:   6    -0.522536631400E+03    0.15901E-02   -0.39544E-03   896   0.197E-01    0.455E+00
DAV:   7    -0.522535820372E+03    0.81103E-03   -0.24248E-03   816   0.217E-01    0.344E+00
DAV:   8    -0.522535433631E+03    0.38674E-03   -0.19942E-03   736   0.190E-01    0.261E+00
DAV:   9    -0.522535290399E+03    0.14323E-03   -0.14921E-03   768   0.194E-01    0.198E+00
DAV:  10    -0.522535258630E+03    0.31769E-04   -0.11757E-03   736   0.163E-01    0.150E+00
DAV:  11    -0.522535273636E+03   -0.15006E-04   -0.82546E-04   704   0.157E-01    0.114E+00
DAV:  12    -0.522535304379E+03   -0.30743E-04   -0.61475E-04   688   0.132E-01    0.871E-01
DAV:  13    -0.522535340102E+03   -0.35724E-04   -0.46860E-04   640   0.123E-01    0.666E-01
DAV:  14    -0.522535373736E+03   -0.33633E-04   -0.36667E-04   640   0.103E-01
   1 F= -.52253537E+03 E0= -.52253537E+03  d E =-.740561E-11  mag=    28.0000
```

```
* Integrated atomic properties
# Integrable properties 1 to 4
# Id   cp   ncp   Name  Z   mult     Volume            Pop             Lap          electrons
  1    1    1      O    8   --   9.43513070E+01  9.28532886E+00 -5.09075883E+00  7.16568658E+00
  2    2    2      O    8   --   9.38719781E+01  9.13701679E+00 -9.49596801E-01  7.16057056E+00
  3    3    3      O    8   --   9.22372458E+01  9.17430396E+00 -8.89848798E-01  7.16725019E+00
  4    4    4      O    8   --   9.58352561E+01  9.12184440E+00  3.22883597E-01  7.16523023E+00
  5    5    5      O    8   --   9.44476714E+01  9.09087417E+00  2.02229053E+00  7.14781430E+00
  6    6    6      O    8   --   9.63994987E+01  9.12837115E+00 -2.35313704E+00  7.17174816E+00
  7    7    7      O    8   --   9.48750000E+01  9.09295380E+00  3.36976732E+00  7.14965968E+00
  8    8    8      O    8   --   9.41250012E+01  9.15528825E+00  1.42627521E+00  7.14258241E+00
  9    9    9      O    8   --   9.56851412E+01  9.14913224E+00  5.02936063E-01  7.17064094E+00
  10   10   10     O    8   --   9.03042401E+01  9.13195453E+00 -8.02611905E-02  7.16208734E+00
  11   11   11     O    8   --   9.45421680E+01  9.07453155E+00  3.58398889E+00  7.14267777E+00
  12   12   12     O    8   --   9.84136814E+01  9.17111083E+00  1.19279081E-01  7.17809917E+00
  13   13   13     O    8   --   9.47544684E+01  9.12592584E+00  7.78955533E-01  7.18320366E+00
  14   14   14     O    8   --   9.42815741E+01  9.15480487E+00  5.11848674E-01  7.17499886E+00
  15   15   15     O    8   --   9.93823890E+01  9.27723514E+00  1.68160384E+00  7.23332033E+00
  16   16   16     O    8   --   1.02380167E+02  9.13865642E+00  1.56065220E+00  7.20123212E+00
  17   17   17     O    8   --   1.02341175E+02  9.13158277E+00  8.83666359E+00  7.20830992E+00
  18   18   18     O    8   --   1.00712115E+02  9.30880591E+00 -4.04070573E-01  7.20293103E+00
  19   19   19     O    8   --   1.05124541E+02  9.19369946E+00  1.03999428E+01  7.22055959E+00
  20   20   20     O    8   --   1.01108405E+02  9.23099734E+00 -5.14654297E+00  7.23235318E+00
  21   21   21     O    8   --   9.97604861E+01  9.13954708E+00 -1.32841890E+00  7.17740494E+00
  22   22   22     O    8   --   1.00052001E+02  9.22415942E+00 -7.84363451E-01  7.20171119E+00
  23   23   23     O    8   --   1.01266945E+02  9.15432457E+00 -3.87409459E+00  7.22628354E+00
  24   24   24     O    8   --   1.02900643E+02  9.17718772E+00 -4.85700064E-01  7.20518882E+00
  25   25   25     O    8   --   1.01107625E+02  9.21438430E+00 -6.52198197E-01  7.20362781E+00
  26   26   26     O    8   --   1.01675295E+02  9.16762856E+00  1.49449489E+00  7.19951907E+00
  27   27   27     O    8   --   9.62536134E+01  9.36394701E+00  1.47442630E+00  7.18920744E+00
  28   28   28     O    8   --   9.13152748E+01  9.11754291E+00  1.00947386E+00  7.16766328E+00
  29   29   29     O    8   --   1.01310304E+02  9.14362007E+00  3.88934655E+00  7.20789238E+00
  30   30   30     O    8   --   9.28040094E+01  9.18586111E+00  4.94075031E+00  7.17935502E+00
  31   31   31     O    8   --   9.78508635E+01  9.13047842E+00  4.70815729E+00  7.19329149E+00
  32   32   32     O    8   --   9.61515593E+01  9.20405348E+00 -3.17767318E+00  7.20784754E+00
  33   33   33     O    8   --   1.03237193E+02  9.18015091E+00 -4.63844120E-01  7.20733591E+00
  34   34   34     O    8   --   9.72300967E+01  9.21824489E+00 -1.36136669E+00  7.22398046E+00
  35   35   35     O    8   --   9.58410916E+01  9.21009659E+00  3.81722285E+00  7.21203792E+00
  36   36   36     O    8   --   9.72551024E+01  9.13874125E+00 -8.20741934E-01  7.16962075E+00
  37   37   37     Se   34  --   9.48642351E+01  3.29137782E+01  3.52058294E-02  4.02459267E+00
  38   38   38     Se   34  --   9.84250766E+01  3.08642987E+01 -3.72098575E+00  4.02216238E+00
  39   39   39     Se   34  --   9.59342395E+01  3.53891585E+01 -5.49081625E+00  4.01739528E+00
  40   40   40     Se   34  --   9.59227012E+01  3.19654691E+01 -7.57677202E-01  4.02474539E+00
  41   41   41     Se   34  --   9.90148399E+01  3.05550360E+01 -1.16506082E+00  4.01328202E+00
  42   42   42     Se   34  --   9.88814913E+01  3.73358034E+01 -3.52899161E+00  4.01763087E+00
  43   43   43     Se   34  --   9.42238969E+01  3.08384580E+01 -2.79499556E+00  3.99216739E+00
  44   44   44     Se   34  --   9.59854027E+01  3.05531497E+01 -1.10739966E+00  4.01101727E+00
  45   45   45     Se   34  --   9.61917575E+01  3.07309412E+01 -4.29492946E-01  4.00862552E+00
  46   46   46     Se   34  --   9.39498913E+01  3.24648204E+01 -8.89068148E+00  3.99281917E+00
  47   47   47     Se   34  --   1.00158791E+02  3.06055735E+01 -2.40288714E+00  4.02426447E+00
  48   48   48     Se   34  --   9.80874891E+01  3.04321573E+01 -1.11886397E+00  4.00467656E+00
  49   49   49     Sr   38  --   1.10894829E+02  3.73297910E+01  4.20212115E+00  8.33453750E+00
  50   50   50     Sr   38  --   1.09539861E+02  3.47119518E+01 -5.51108271E-02  8.33521407E+00
  51   51   51     Sr   38  --   1.11452162E+02  3.50910564E+01  1.80937949E+00  8.33536483E+00
  52   52   52     Sr   38  --   1.10951223E+02  3.78499347E+01  7.88622089E+00  8.33611228E+00
  53   53   53     Cd   48  --   9.92909804E+01  4.43435987E+01 -1.42969922E+00  1.05871099E+01
  54   54   54     Cd   48  --   9.91340224E+01  4.58047264E+01 -5.95861644E+00  1.05894378E+01
  55   55   55     Cd   48  --   9.69142288E+01  4.56245126E+01 -1.28669983E+00  1.05739667E+01
  56   56   56     Cd   48  --   9.71281678E+01  4.46032579E+01 -4.85356752E+00  1.05742614E+01
  57   57   57     Eu   63  --   1.19817986E+02  5.95200795E+01  1.89709297E+00  1.53573236E+01
  58   58   58     Eu   63  --   1.19851764E+02  5.95803827E+01 -3.85796647E+00  1.53585760E+01
  59   59   59     Eu   63  --   1.20113561E+02  6.05427471E+01  4.56501568E+00  1.53580661E+01
  60   60   60     Eu   63  --   1.18221447E+02  5.72677798E+01 -1.33865399E-01  1.53537256E+01
------------------------------------------------------------------------------------------------
  Sum                            5.98613517E+03  1.27716285E+03 -2.82662782E-12  4.43999998E+02
```

The error bar is the root of the sum of the squares of the two changes in each element's mean. It covers the settings and the choice between these two functionals, and not the choice of how to divide space.

| Element | First run (e) | Lighter settings (e) | HSE06 (e) | ± |
| --- | --- | --- | --- | --- |
| Sr | +1.657 | +1.657 | +1.665 | 0.008 |
| Eu | +1.622 | +1.622 | +1.643 | 0.021 |
| Cd | +1.401 | +1.401 | +1.419 | 0.018 |
| Se | +1.955 | +1.951 | +1.987 | 0.036 |
| O | -1.172 | -1.170 | -1.188 | 0.017 |

Hirshfeld's rule divides space otherwise. It shares the density at each point among the atoms in proportion to their free, neutral densities, and usually gives smaller charges. Here it was applied to the smooth valence density of the first run.

```
* Integrated atomic properties
# Integrable properties 1 to 4
# Id   cp   ncp   Name  Z   mult     Volume            Pop             Lap          electrons
  1    1    1      O    8   --   5.96576145E+01  8.29972407E+00 -2.24388386E+00  6.26764261E+00
  2    2    2      O    8   --   6.03191549E+01  8.27111094E+00 -2.17054446E+00  6.28150037E+00
  3    3    3      O    8   --   5.88907525E+01  8.28800950E+00 -2.22382725E+00  6.27915584E+00
  4    4    4      O    8   --   6.12692133E+01  8.31155590E+00 -2.17951562E+00  6.28489788E+00
  5    5    5      O    8   --   6.12378941E+01  8.28674688E+00 -2.07538900E+00  6.28669443E+00
  6    6    6      O    8   --   6.06741023E+01  8.30335691E+00 -2.24313619E+00  6.27224250E+00
  7    7    7      O    8   --   6.13492801E+01  8.28873144E+00 -2.07837788E+00  6.28742701E+00
  8    8    8      O    8   --   6.11648544E+01  8.28098086E+00 -2.05815969E+00  6.28434711E+00
  9    9    9      O    8   --   6.04926260E+01  8.37839515E+00 -2.18787043E+00  6.28602540E+00
  10   10   10     O    8   --   5.80990319E+01  8.31790082E+00 -2.22183325E+00  6.27485908E+00
  11   11   11     O    8   --   6.13589212E+01  8.28667720E+00 -2.05885453E+00  6.28412192E+00
  12   12   12     O    8   --   6.17511387E+01  8.30922231E+00 -2.19103248E+00  6.29097413E+00
  13   13   13     O    8   --   6.02448988E+01  8.30368199E+00 -2.24632959E+00  6.28509634E+00
  14   14   14     O    8   --   6.01494591E+01  8.30544164E+00 -2.24570888E+00  6.27870090E+00
  15   15   15     O    8   --   6.00237523E+01  8.30751835E+00 -2.43417359E+00  6.29104401E+00
  16   16   16     O    8   --   6.21168589E+01  8.31291280E+00 -2.33617491E+00  6.28028144E+00
  17   17   17     O    8   --   6.26022582E+01  8.32923384E+00 -2.28420554E+00  6.29659711E+00
  18   18   18     O    8   --   6.16602676E+01  8.35334866E+00 -2.29441289E+00  6.29022197E+00
  19   19   19     O    8   --   6.31009863E+01  8.30304242E+00 -2.30656097E+00  6.29639424E+00
  20   20   20     O    8   --   6.06741741E+01  8.27855026E+00 -2.43445112E+00  6.29331298E+00
  21   21   21     O    8   --   6.30876202E+01  8.29155470E+00 -2.14630226E+00  6.29689376E+00
  22   22   22     O    8   --   6.13403781E+01  8.30711507E+00 -2.32286970E+00  6.28508791E+00
  23   23   23     O    8   --   6.08942158E+01  8.32593747E+00 -2.44068995E+00  6.28217727E+00
  24   24   24     O    8   --   6.20293912E+01  8.29121443E+00 -2.29562159E+00  6.28480567E+00
  25   25   25     O    8   --   6.17972280E+01  8.28124117E+00 -2.29044534E+00  6.28938590E+00
  26   26   26     O    8   --   6.18874465E+01  8.34147944E+00 -2.33341628E+00  6.28021832E+00
  27   27   27     O    8   --   5.98856639E+01  8.26235622E+00 -2.28867990E+00  6.27848219E+00
  28   28   28     O    8   --   5.89078383E+01  8.29493818E+00 -2.22981039E+00  6.27481149E+00
  29   29   29     O    8   --   6.12244612E+01  8.36355223E+00 -2.29382510E+00  6.28767725E+00
  30   30   30     O    8   --   5.92651113E+01  8.27998182E+00 -2.24953170E+00  6.28116130E+00
  31   31   31     O    8   --   6.05304532E+01  8.30788964E+00 -2.25385773E+00  6.28667412E+00
  32   32   32     O    8   --   5.88812452E+01  8.25140580E+00 -2.39791822E+00  6.27114555E+00
  33   33   33     O    8   --   6.22486726E+01  8.27142507E+00 -2.29738818E+00  6.28551494E+00
  34   34   34     O    8   --   5.91047495E+01  8.29918376E+00 -2.41180805E+00  6.28627931E+00
  35   35   35     O    8   --   5.86114954E+01  8.25813650E+00 -2.39109046E+00  6.28138557E+00
  36   36   36     O    8   --   6.19991972E+01  8.34297667E+00 -2.13481112E+00  6.29118180E+00
  37   37   37     Se   34  --   1.32304827E+02  3.18927100E+01  2.89389012E+00  5.51894377E+00
  38   38   38     Se   34  --   1.34584287E+02  3.19885427E+01  2.98692834E+00  5.52443943E+00
  39   39   39     Se   34  --   1.33186510E+02  3.19821837E+01  2.99710650E+00  5.52368005E+00
  40   40   40     Se   34  --   1.32928118E+02  3.20451181E+01  2.88097044E+00  5.51972057E+00
  41   41   41     Se   34  --   1.36081070E+02  3.43579484E+01  2.97495426E+00  5.52275358E+00
  42   42   42     Se   34  --   1.35777486E+02  3.18815490E+01  2.93899390E+00  5.50995695E+00
  43   43   43     Se   34  --   1.34953674E+02  3.23573160E+01  3.06739865E+00  5.53531826E+00
  44   44   44     Se   34  --   1.34443527E+02  3.25207449E+01  3.08532926E+00  5.53625298E+00
  45   45   45     Se   34  --   1.34884354E+02  3.29862044E+01  3.06321071E+00  5.53841226E+00
  46   46   46     Se   34  --   1.34602087E+02  3.24927905E+01  3.06733705E+00  5.53670489E+00
  47   47   47     Se   34  --   1.36162435E+02  3.26612404E+01  2.93722464E+00  5.51322997E+00
  48   48   48     Se   34  --   1.36005308E+02  3.23312995E+01  2.98440842E+00  5.52368226E+00
  49   49   49     Sr   38  --   2.00037921E+02  3.63140206E+01  4.57202396E+00  9.69271060E+00
  50   50   50     Sr   38  --   1.99146889E+02  3.65399406E+01  4.55233302E+00  9.69205574E+00
  51   51   51     Sr   38  --   2.00403005E+02  3.75179845E+01  4.51293163E+00  9.68188631E+00
  52   52   52     Sr   38  --   1.98423365E+02  3.61052243E+01  4.48790312E+00  9.67820337E+00
  53   53   53     Cd   48  --   1.44824782E+02  4.57042245E+01  2.37907009E+00  1.14662996E+01
  54   54   54     Cd   48  --   1.44518961E+02  4.58672667E+01  2.37086739E+00  1.14679705E+01
  55   55   55     Cd   48  --   1.43249641E+02  4.58044967E+01  2.46149258E+00  1.14645352E+01
  56   56   56     Cd   48  --   1.43403423E+02  5.39870005E+01  2.45143029E+00  1.14646347E+01
  57   57   57     Eu   63  --   2.02413895E+02  6.05791205E+01  4.45594939E+00  1.67204961E+01
  58   58   58     Eu   63  --   2.01263659E+02  6.23340862E+01  4.35071399E+00  1.67046540E+01
  59   59   59     Eu   63  --   2.02382165E+02  6.18774948E+01  4.38500255E+00  1.67103010E+01
  60   60   60     Eu   63  --   2.01621375E+02  6.07745385E+01  4.43503779E+00  1.67187369E+01
------------------------------------------------------------------------------------------------
  Sum                            5.98613517E+03  1.27178958E+03  1.01252340E-10  4.43999999E+02
```

critic2 took 19.1 s, reading the grids included, with 16 threads (AMD EPYC).

| Element | Valence | Mean N | Hirshfeld charge (e) | Bader charge (e) |
| --- | --- | --- | --- | --- |
| Sr | 10 | 9.686 | +0.314 | +1.657 |
| Eu | 17 | 16.714 | +0.286 | +1.622 |
| Cd | 12 | 11.466 | +0.534 | +1.401 |
| Se | 6 | 5.525 | +0.475 | +1.955 |
| O | 6 | 6.284 | -0.284 | -1.172 |

The nominal charges are oxidation states that were assumed with the composition, and not calculated, so they need not be this structure's. Against them the mean Bader charges are Sr +1.66 for +2 (83%), Eu +1.62 for +2 (81%), Cd +1.40 for +2 (70%), Se +1.95 for +4 (49%) and O -1.17 for -2 (59%).

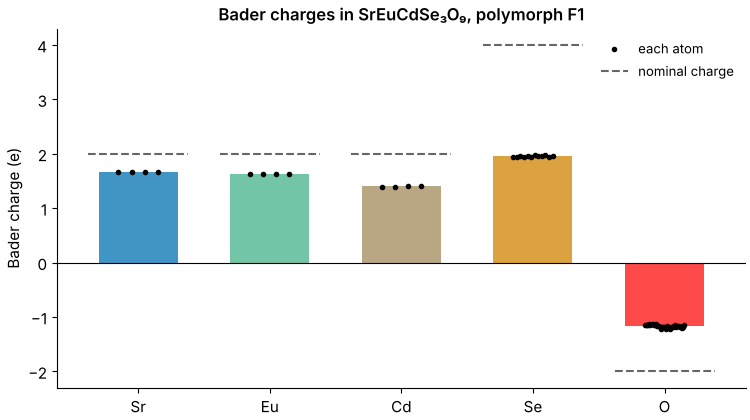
Ordering F1-1 (P1). The Bader charge of each atom (dots) and each element's mean (bars), with the assumed nominal charges (dashed).

Neighbours are pairs with no third atom in the sphere that they span, and within 1.2 times either atom's nearest distance, with each distance scaled by the two covalent radii. A contact with under a fifth of the density of the densest one between the same elements is left out, as is one whose line dips twice. Along each pair's straight line the density of all electrons was interpolated, and its least value found. That lies close to the bond critical point of an unbent bond. It is low where closed shells touch, and higher where electrons are shared. Its place divides the distance into two radii.

| Pair | Distance (Å) | In the cell | Least density (e/Å³) | First radius (Å) | Second radius (Å) |
| --- | --- | --- | --- | --- | --- |
| Se3–O17 | 1.687 | 1 | 1.476 | 0.81 | 0.88 |
| Se4–O33 | 1.694 | 1 | 1.456 | 0.81 | 0.88 |
| Se10–O19 | 1.694 | 1 | 1.453 | 0.81 | 0.88 |
| Se2–O4 | 1.695 | 1 | 1.447 | 0.81 | 0.88 |
| Se2–O31 | 1.695 | 1 | 1.455 | 0.81 | 0.88 |
| Se12–O21 | 1.695 | 1 | 1.442 | 0.81 | 0.88 |
| Se1–O24 | 1.696 | 1 | 1.450 | 0.81 | 0.88 |
| Se9–O25 | 1.698 | 1 | 1.441 | 0.82 | 0.88 |
| Se5–O36 | 1.699 | 1 | 1.433 | 0.82 | 0.88 |
| Se8–O18 | 1.699 | 1 | 1.438 | 0.82 | 0.88 |
| Se3–O2 | 1.700 | 1 | 1.434 | 0.82 | 0.88 |
| Se4–O6 | 1.703 | 1 | 1.430 | 0.82 | 0.89 |
| Se7–O29 | 1.704 | 1 | 1.427 | 0.82 | 0.89 |
| Se9–O11 | 1.704 | 1 | 1.429 | 0.82 | 0.89 |
| Se7–O14 | 1.705 | 1 | 1.423 | 0.82 | 0.89 |
| Se8–O8 | 1.705 | 1 | 1.427 | 0.82 | 0.89 |
| Se11–O26 | 1.706 | 1 | 1.415 | 0.82 | 0.89 |
| Se6–O16 | 1.707 | 1 | 1.413 | 0.82 | 0.89 |
| Se9–O12 | 1.707 | 1 | 1.419 | 0.82 | 0.89 |
| Se1–O1 | 1.709 | 1 | 1.413 | 0.82 | 0.89 |
| Se10–O28 | 1.709 | 1 | 1.414 | 0.82 | 0.89 |
| Se6–O7 | 1.710 | 1 | 1.402 | 0.82 | 0.89 |
| Se8–O9 | 1.710 | 1 | 1.409 | 0.82 | 0.89 |
| Se11–O5 | 1.710 | 1 | 1.403 | 0.82 | 0.89 |
| Se5–O13 | 1.711 | 1 | 1.398 | 0.82 | 0.89 |
| Se12–O30 | 1.715 | 1 | 1.389 | 0.82 | 0.89 |
| Se1–O23 | 1.718 | 1 | 1.388 | 0.82 | 0.89 |
| Se6–O22 | 1.721 | 1 | 1.382 | 0.83 | 0.89 |
| Se11–O27 | 1.726 | 1 | 1.371 | 0.83 | 0.90 |
| Se4–O32 | 1.727 | 1 | 1.366 | 0.83 | 0.90 |
| Se7–O15 | 1.729 | 1 | 1.355 | 0.83 | 0.90 |
| Se12–O20 | 1.730 | 1 | 1.353 | 0.83 | 0.90 |
| Se3–O3 | 1.735 | 1 | 1.341 | 0.83 | 0.90 |
| Se2–O10 | 1.736 | 1 | 1.339 | 0.83 | 0.90 |
| Se10–O34 | 1.736 | 1 | 1.338 | 0.83 | 0.90 |
| Se5–O35 | 1.741 | 1 | 1.325 | 0.84 | 0.91 |
| Cd2–O12 | 2.271 | 1 | 0.392 | 1.18 | 1.09 |
| Cd1–O9 | 2.274 | 1 | 0.389 | 1.18 | 1.09 |
| Cd1–O7 | 2.296 | 1 | 0.351 | 1.19 | 1.10 |
| Cd2–O5 | 2.310 | 1 | 0.341 | 1.20 | 1.11 |
| Cd1–O3 | 2.330 | 1 | 0.337 | 1.21 | 1.12 |
| Cd2–O10 | 2.331 | 1 | 0.337 | 1.21 | 1.12 |
| Cd4–O8 | 2.342 | 1 | 0.321 | 1.22 | 1.12 |
| Cd3–O11 | 2.345 | 1 | 0.318 | 1.22 | 1.13 |
| Cd4–O36 | 2.357 | 1 | 0.297 | 1.23 | 1.13 |
| Cd3–O8 | 2.358 | 1 | 0.320 | 1.23 | 1.13 |
| Cd4–O11 | 2.361 | 1 | 0.319 | 1.23 | 1.13 |
| Cd3–O21 | 2.367 | 1 | 0.289 | 1.23 | 1.14 |
| Cd2–O1 | 2.369 | 1 | 0.318 | 1.23 | 1.14 |
| Cd1–O13 | 2.374 | 1 | 0.299 | 1.23 | 1.14 |
| Cd2–O30 | 2.375 | 1 | 0.298 | 1.24 | 1.14 |
| Cd4–O5 | 2.375 | 1 | 0.312 | 1.24 | 1.14 |
| Cd1–O6 | 2.378 | 1 | 0.310 | 1.24 | 1.14 |
| Cd3–O2 | 2.381 | 1 | 0.292 | 1.24 | 1.14 |
| Cd4–O4 | 2.389 | 1 | 0.287 | 1.24 | 1.15 |
| Cd4–O14 | 2.393 | 1 | 0.300 | 1.22 | 1.17 |
| Cd3–O7 | 2.396 | 1 | 0.297 | 1.25 | 1.15 |
| Cd3–O28 | 2.402 | 1 | 0.295 | 1.23 | 1.18 |
| Cd1–O10 | 2.419 | 1 | 0.281 | 1.26 | 1.16 |
| Cd2–O3 | 2.419 | 1 | 0.281 | 1.26 | 1.16 |
| Cd3–O22 | 2.541 | 1 | 0.218 | 1.30 | 1.25 |
| Cd4–O27 | 2.602 | 1 | 0.192 | 1.33 | 1.27 |
| Eu3–O31 | 2.416 | 1 | 0.310 | 1.30 | 1.11 |
| Eu4–O29 | 2.453 | 1 | 0.280 | 1.32 | 1.13 |
| Eu2–O24 | 2.458 | 1 | 0.276 | 1.33 | 1.13 |
| Eu1–O9 | 2.474 | 1 | 0.277 | 1.34 | 1.14 |
| Eu4–O18 | 2.485 | 1 | 0.272 | 1.34 | 1.14 |
| Eu1–O31 | 2.494 | 1 | 0.279 | 1.32 | 1.17 |
| Eu4–O36 | 2.507 | 1 | 0.272 | 1.33 | 1.18 |
| Eu1–O35 | 2.508 | 1 | 0.266 | 1.33 | 1.18 |
| Eu3–O34 | 2.511 | 1 | 0.266 | 1.33 | 1.18 |
| Eu2–O28 | 2.514 | 1 | 0.256 | 1.33 | 1.18 |
| Eu3–O33 | 2.515 | 1 | 0.267 | 1.33 | 1.18 |
| Eu4–O34 | 2.518 | 1 | 0.259 | 1.33 | 1.18 |
| Eu4–O25 | 2.525 | 1 | 0.258 | 1.34 | 1.19 |
| Eu2–O32 | 2.526 | 1 | 0.253 | 1.34 | 1.19 |
| Eu4–O27 | 2.530 | 1 | 0.254 | 1.34 | 1.19 |
| Eu2–O29 | 2.534 | 1 | 0.257 | 1.34 | 1.19 |
| Eu2–O2 | 2.546 | 1 | 0.247 | 1.35 | 1.20 |
| Eu2–O35 | 2.549 | 1 | 0.243 | 1.35 | 1.20 |
| Eu1–O26 | 2.552 | 1 | 0.234 | 1.35 | 1.20 |
| Eu1–O32 | 2.553 | 1 | 0.241 | 1.35 | 1.20 |
| Eu3–O30 | 2.557 | 1 | 0.244 | 1.36 | 1.20 |
| Eu3–O27 | 2.563 | 1 | 0.233 | 1.36 | 1.20 |
| Eu3–O1 | 2.570 | 1 | 0.224 | 1.36 | 1.21 |
| Eu4–O35 | 2.605 | 1 | 0.220 | 1.38 | 1.22 |
| Eu1–O16 | 2.606 | 1 | 0.214 | 1.38 | 1.22 |
| Eu2–O15 | 2.643 | 1 | 0.202 | 1.40 | 1.24 |
| Eu1–O10 | 2.671 | 1 | 0.189 | 1.42 | 1.26 |
| Eu3–O32 | 2.697 | 1 | 0.179 | 1.43 | 1.27 |
| Sr3–O17 | 2.444 | 1 | 0.255 | 1.30 | 1.15 |
| Sr4–O33 | 2.480 | 1 | 0.231 | 1.31 | 1.17 |
| Sr2–O19 | 2.492 | 1 | 0.225 | 1.32 | 1.17 |
| Sr1–O12 | 2.505 | 1 | 0.227 | 1.30 | 1.20 |
| Sr2–O25 | 2.508 | 1 | 0.227 | 1.30 | 1.20 |
| Sr1–O17 | 2.513 | 1 | 0.236 | 1.31 | 1.21 |
| Sr3–O15 | 2.520 | 1 | 0.231 | 1.31 | 1.21 |
| Sr1–O20 | 2.522 | 1 | 0.227 | 1.31 | 1.21 |
| Sr4–O19 | 2.539 | 1 | 0.224 | 1.32 | 1.22 |
| Sr2–O22 | 2.542 | 1 | 0.219 | 1.32 | 1.22 |
| Sr2–O15 | 2.546 | 1 | 0.214 | 1.32 | 1.22 |
| Sr2–O21 | 2.546 | 1 | 0.220 | 1.32 | 1.22 |
| Sr4–O14 | 2.548 | 1 | 0.209 | 1.32 | 1.22 |
| Sr2–O18 | 2.550 | 1 | 0.217 | 1.33 | 1.22 |
| Sr4–O20 | 2.554 | 1 | 0.212 | 1.33 | 1.23 |
| Sr3–O24 | 2.556 | 1 | 0.216 | 1.33 | 1.23 |
| Sr4–O23 | 2.556 | 1 | 0.208 | 1.33 | 1.23 |
| Sr1–O23 | 2.559 | 1 | 0.210 | 1.33 | 1.23 |
| Sr1–O16 | 2.579 | 1 | 0.194 | 1.34 | 1.24 |
| Sr4–O4 | 2.585 | 1 | 0.200 | 1.34 | 1.24 |
| Sr3–O6 | 2.590 | 1 | 0.189 | 1.35 | 1.24 |
| Sr3–O13 | 2.591 | 1 | 0.200 | 1.35 | 1.24 |
| Sr3–O22 | 2.599 | 1 | 0.189 | 1.35 | 1.25 |
| Sr2–O20 | 2.609 | 1 | 0.193 | 1.36 | 1.25 |
| Sr1–O26 | 2.646 | 1 | 0.174 | 1.38 | 1.27 |
| Sr3–O23 | 2.680 | 1 | 0.165 | 1.39 | 1.29 |
| Sr4–O34 | 2.694 | 1 | 0.160 | 1.40 | 1.29 |
| Sr1–O3 | 2.700 | 1 | 0.157 | 1.40 | 1.30 |
| Eu1–Se1 | 3.256 | 1 | 0.110 | 1.56 | 1.69 |
| Eu3–Se3 | 3.324 | 1 | 0.094 | 1.60 | 1.73 |
| Eu2–Se8 | 3.337 | 1 | 0.093 | 1.57 | 1.77 |
| Eu4–Se6 | 3.480 | 1 | 0.068 | 1.64 | 1.84 |
| Sr1–Se4 | 3.277 | 1 | 0.093 | 1.51 | 1.77 |
| Sr4–Se9 | 3.327 | 1 | 0.084 | 1.53 | 1.80 |
| Sr3–Se2 | 3.375 | 1 | 0.074 | 1.55 | 1.82 |
| Sr2–Se11 | 3.499 | 1 | 0.057 | 1.61 | 1.89 |
| Cd2–Se10 | 3.375 | 1 | 0.077 | 1.59 | 1.79 |
| Cd1–Se7 | 3.395 | 1 | 0.074 | 1.60 | 1.80 |
| Cd4–Se12 | 3.511 | 1 | 0.059 | 1.65 | 1.86 |
| Cd3–Se5 | 3.519 | 1 | 0.058 | 1.65 | 1.87 |

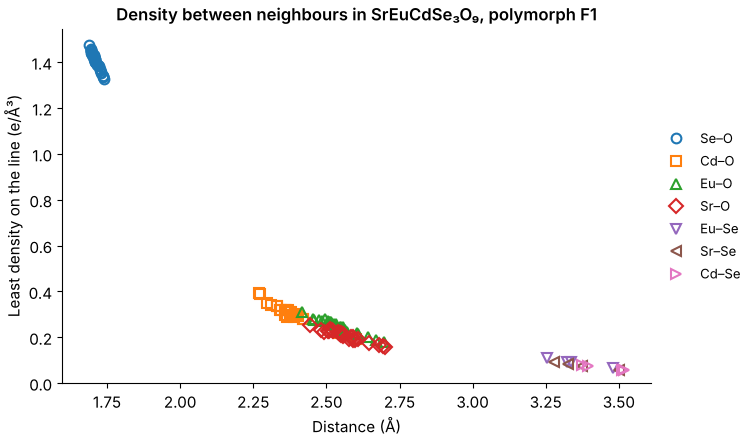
Ordering F1-1 (P1). The least electron density on the straight line between each pair of neighbours, against their distance.

This is the density in e/Å³ along the densest contact of each pair of elements, against the share of the way from the first atom to the second.

| Share | Se–O, 1.69 Å | Cd–O, 2.27 Å | Eu–O, 2.42 Å | Sr–O, 2.44 Å | Eu–Se, 3.26 Å | Sr–Se, 3.28 Å | Cd–Se, 3.38 Å |
| --- | --- | --- | --- | --- | --- | --- | --- |
| 0.15 | 78.2 | 23.4 | 42.7 | 18.8 | 11.5 | 5.29 | 11.4 |
| 0.20 | 33.8 | 15.1 | 12.1 | 5.36 | 4.04 | 2.63 | 3.9 |
| 0.25 | 13 | 7.96 | 5.11 | 3.06 | 1.92 | 1.36 | 1.29 |
| 0.30 | 5.24 | 3.74 | 2.84 | 1.93 | 0.868 | 0.626 | 0.477 |
| 0.35 | 2.61 | 1.75 | 1.62 | 1.13 | 0.386 | 0.279 | 0.205 |
| 0.40 | 1.75 | 0.883 | 0.9 | 0.643 | 0.185 | 0.138 | 0.108 |
| 0.45 | 1.5 | 0.52 | 0.52 | 0.379 | 0.117 | 0.0945 | 0.0787 |
| 0.50 | 1.49 | 0.399 | 0.346 | 0.268 | 0.115 | 0.103 | 0.0834 |
| 0.55 | 1.63 | 0.414 | 0.313 | 0.265 | 0.16 | 0.152 | 0.119 |
| 0.60 | 1.92 | 0.544 | 0.394 | 0.357 | 0.256 | 0.248 | 0.198 |
| 0.65 | 2.37 | 0.824 | 0.609 | 0.569 | 0.424 | 0.415 | 0.343 |
| 0.70 | 3.05 | 1.34 | 1.04 | 0.99 | 0.697 | 0.686 | 0.593 |
| 0.75 | 3.98 | 2.24 | 1.83 | 1.76 | 1.11 | 1.1 | 0.991 |
| 0.80 | 5.11 | 3.69 | 3.19 | 3.09 | 1.95 | 1.92 | 1.74 |
| 0.85 | 6.91 | 5.71 | 5.2 | 5.1 | 6.35 | 6.15 | 5.33 |

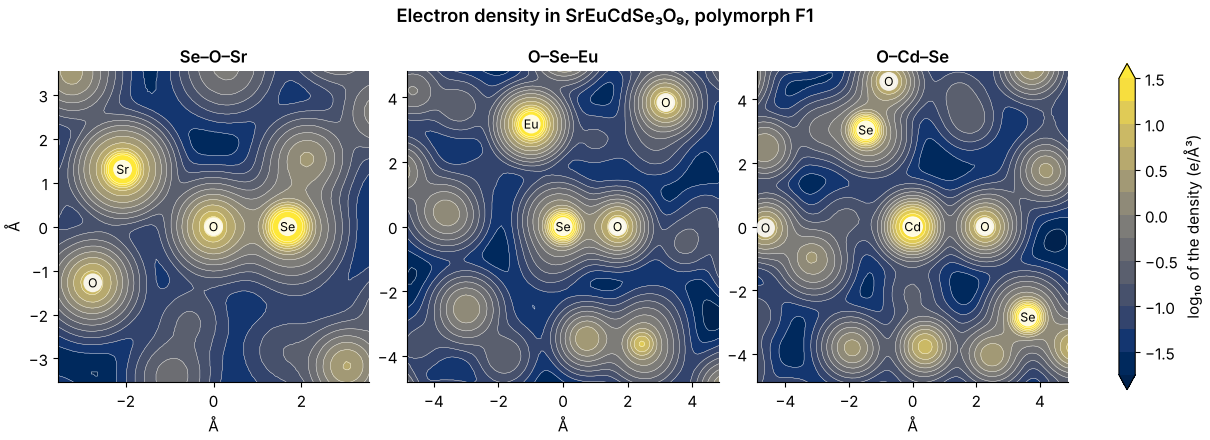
Ordering F1-1 (P1). The density of all electrons in planes through Se–O–Sr, O–Se–Eu and O–Cd–Se, with contours a quarter of a decade apart. Atoms within 0.35 Å of a plane are labelled.

The electron localisation function, ELF, is near 1 where electrons pair, 0.5 in a uniform gas, and near 0 between closed shells. It was found from the smooth valence orbitals, as the mean of the two spins', on a grid of 60×60×70 points, so it is only qualitative near a nucleus, and means nothing inside the cores. These are its values along the same lines.

| Share | Se–O | Cd–O | Eu–O | Sr–O | Eu–Se | Sr–Se | Cd–Se |
| --- | --- | --- | --- | --- | --- | --- | --- |
| 0.25 | 0.61 | 0.06 | 0.77 | 0.88 | 0.76 | 0.88 | 0.24 |
| 0.30 | 0.67 | 0.14 | 0.77 | 0.88 | 0.67 | 0.78 | 0.23 |
| 0.35 | 0.71 | 0.20 | 0.71 | 0.83 | 0.44 | 0.46 | 0.13 |
| 0.40 | 0.74 | 0.20 | 0.56 | 0.61 | 0.14 | 0.10 | 0.06 |
| 0.45 | 0.76 | 0.15 | 0.29 | 0.26 | 0.05 | 0.04 | 0.04 |
| 0.50 | 0.76 | 0.11 | 0.10 | 0.08 | 0.09 | 0.12 | 0.09 |
| 0.55 | 0.77 | 0.21 | 0.09 | 0.10 | 0.49 | 0.60 | 0.38 |
| 0.60 | 0.78 | 0.49 | 0.27 | 0.31 | 0.89 | 0.91 | 0.82 |
| 0.65 | 0.78 | 0.73 | 0.59 | 0.63 | 0.96 | 0.97 | 0.95 |
| 0.70 | 0.74 | 0.84 | 0.79 | 0.80 | 0.98 | 0.98 | 0.98 |
| 0.75 | 0.67 | 0.85 | 0.84 | 0.84 | 0.98 | 0.98 | 0.98 |

| Pair | Mean ELF where the density is least |
| --- | --- |
| Se–O | 0.75 |
| Cd–O | 0.10 |
| Eu–O | 0.07 |
| Sr–O | 0.07 |
| Eu–Se | 0.04 |
| Sr–Se | 0.03 |
| Cd–Se | 0.04 |

Its maxima above 0.6 that lie over 0.45 Å from every nucleus mark bonding pairs, lone pairs, or the closed outer shell of an anion or a cation. One this close to a heavy atom can lie inside its core. In a void with almost no density the function is unreliable. Those over 0.5 Å beyond the nearest atom's covalent radius aren't listed. This is the highest beside each site.

| Nearest site | ELF | Fractional position | Distance (Å) | Next nearest | Its distance (Å) |
| --- | --- | --- | --- | --- | --- |
| Se9 | 0.98 | 0.133 0.633 0.514 | 0.86 | O12 | 2.19 |
| Se4 | 0.98 | 0.200 0.700 0.814 | 0.86 | O33 | 2.20 |
| Se2 | 0.98 | 0.950 0.450 0.814 | 0.89 | O31 | 2.20 |
| Se8 | 0.98 | 0.533 0.033 0.157 | 0.85 | O18 | 2.19 |
| Se12 | 0.98 | 0.850 0.350 0.486 | 0.84 | O21 | 2.18 |
| Se5 | 0.98 | 0.817 0.317 0.171 | 0.87 | O13 | 2.18 |
| Se3 | 0.98 | 0.717 0.217 0.857 | 0.81 | O17 | 2.15 |
| Se6 | 0.98 | 0.283 0.750 0.157 | 0.82 | O7 | 2.17 |
| Se7 | 0.98 | 0.050 0.550 0.186 | 0.76 | O14 | 2.13 |
| Se11 | 0.98 | 0.383 0.917 0.514 | 0.79 | O26 | 2.14 |
| Se1 | 0.98 | 0.467 0.967 0.843 | 0.87 | O23 | 2.20 |
| Se10 | 0.98 | 0.617 0.117 0.486 | 0.80 | O34 | 2.16 |
| Sr3 | 0.90 | 0.767 0.550 0.029 | 0.73 | O13 | 2.18 |
| Sr1 | 0.90 | 0.517 0.550 0.729 | 0.69 | O20 | 2.27 |
| Sr4 | 0.89 | 0.800 0.783 0.600 | 0.73 | O23 | 2.18 |
| Sr2 | 0.89 | 0.650 0.667 0.357 | 0.72 | O20 | 2.21 |
| O5 | 0.88 | 0.400 0.133 0.529 | 0.61 | Se11 | 1.94 |
| O7 | 0.88 | 0.267 0.533 0.129 | 0.58 | Se6 | 1.96 |
| O9 | 0.88 | 0.383 0.117 0.000 | 0.60 | Se8 | 1.93 |
| O22 | 0.88 | 0.533 0.633 0.200 | 0.61 | Sr2 | 1.95 |
| O27 | 0.88 | 0.117 0.017 0.486 | 0.59 | Eu4 | 2.00 |
| O13 | 0.88 | 0.950 0.433 0.043 | 0.62 | Sr3 | 2.00 |
| O12 | 0.88 | 0.283 0.550 0.671 | 0.65 | Se9 | 2.01 |
| O16 | 0.88 | 0.417 0.700 0.929 | 0.60 | Se6 | 1.97 |
| O14 | 0.88 | 0.950 0.600 0.414 | 0.60 | Sr4 | 2.00 |
| O6 | 0.88 | 0.967 0.633 0.943 | 0.62 | Sr3 | 1.99 |
| O33 | 0.88 | 0.017 0.717 0.686 | 0.61 | Se4 | 1.97 |
| O10 | 0.88 | 0.233 0.233 0.814 | 0.58 | Se2 | 2.00 |
| O4 | 0.88 | 0.983 0.483 0.600 | 0.58 | Se2 | 1.97 |
| O2 | 0.88 | 0.667 0.167 0.057 | 0.63 | Eu2 | 1.95 |
| O30 | 0.88 | 0.717 0.233 0.614 | 0.61 | Se12 | 1.99 |
| O3 | 0.88 | 0.433 0.433 0.857 | 0.61 | Se3 | 2.02 |
| O1 | 0.88 | 0.700 0.033 0.729 | 0.60 | Se1 | 2.00 |
| O24 | 0.88 | 0.650 0.950 0.986 | 0.60 | Se1 | 2.02 |
| O36 | 0.88 | 0.083 0.183 0.271 | 0.59 | Se5 | 1.94 |
| O26 | 0.88 | 0.250 0.967 0.743 | 0.62 | Eu1 | 2.00 |
| O23 | 0.88 | 0.600 0.750 0.757 | 0.59 | Se1 | 1.91 |
| O29 | 0.88 | 0.083 0.767 0.229 | 0.63 | Se7 | 2.01 |
| O32 | 0.88 | 0.067 0.933 0.900 | 0.62 | Eu1 | 1.94 |
| O17 | 0.88 | 0.750 0.433 0.886 | 0.62 | Se3 | 2.00 |
| O19 | 0.88 | 0.583 0.917 0.429 | 0.61 | Se10 | 1.93 |
| O8 | 0.88 | 0.317 0.283 0.214 | 0.62 | Se8 | 1.95 |
| O21 | 0.88 | 0.700 0.383 0.343 | 0.59 | Se12 | 1.89 |
| O18 | 0.88 | 0.417 0.900 0.271 | 0.62 | Se8 | 1.93 |
| O20 | 0.88 | 0.717 0.600 0.557 | 0.57 | Sr4 | 1.99 |
| O35 | 0.88 | 0.950 0.067 0.114 | 0.60 | Eu2 | 1.97 |
| O34 | 0.88 | 0.867 0.000 0.529 | 0.59 | Eu3 | 1.93 |
| O11 | 0.88 | 0.350 0.383 0.443 | 0.59 | Se9 | 1.98 |
| O31 | 0.88 | 0.933 0.233 0.757 | 0.60 | Se2 | 1.93 |
| O25 | 0.88 | 0.367 0.683 0.386 | 0.60 | Se9 | 1.97 |
| O15 | 0.88 | 0.800 0.683 0.129 | 0.61 | Sr3 | 1.92 |
| O28 | 0.88 | 0.733 0.067 0.243 | 0.61 | Eu2 | 1.92 |
| Eu2 | 0.80 | 0.867 0.967 0.129 | 0.67 | O35 | 2.04 |
| Eu1 | 0.80 | 0.167 0.017 0.871 | 0.69 | O32 | 2.06 |
| Eu3 | 0.80 | 0.883 0.000 0.671 | 0.69 | O33 | 2.02 |
| Eu4 | 0.80 | 0.033 0.017 0.300 | 0.70 | O36 | 2.06 |

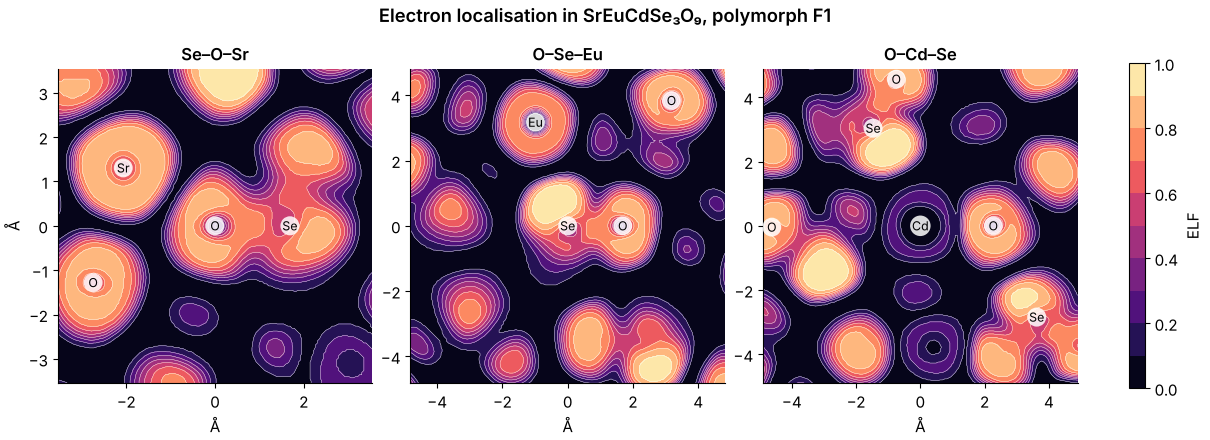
Ordering F1-1 (P1). The electron localisation function of the valence electrons in planes through Se–O–Sr, O–Se–Eu and O–Cd–Se. Atoms within 0.35 Å of a plane are labelled, and values inside their cores mean nothing. Any specks or ragged edges where the density is low are numerical noise.

VASP averages an electron's electrostatic energy in the smooth density over a small sphere round each nucleus. Between atoms of one element, a lower energy tends to bind the core electrons more tightly. It isn't a core level, which also feels exchange and correlation, and the true shape of the atom's own shells inside its sphere. So calculated core levels can split by more or less. These are VASP's values in eV, with the atoms in order of atomic number.

```
 average (electrostatic) potential at core
       1-120.1622       2-120.0604       3-120.1497       4-120.0810       5-120.0220
       6-120.1708       7-120.0378       8-119.9907       9-119.9529      10-120.1519
      11-120.0120      12-119.9945      13-119.9878      14-120.0057      15-119.8814
      16-120.0181      17-119.8813      18-119.8673      19-119.7989      20-119.9174
      21-119.8213      22-120.0133      23-119.9941      24-119.9283      25-119.8942
      26-119.9727      27-119.9260      28-119.9497      29-119.7950      30-119.9922
      31-119.8630      32-119.9514      33-119.9434      34-119.8277      35-119.8603
      36-119.8162      37 -61.1346      38 -61.0974      39 -61.1074      40 -61.1309
      41 -60.9780      42 -61.0783      43 -60.9675      44 -60.9613      45 -60.9973
      46 -60.9420      47 -61.0242      48 -60.9994      49 -60.0747      50 -59.8610
      51 -60.0857      52 -60.0505      53 -72.1408      54 -72.1424      55 -72.0669
      56 -72.0623      57 -88.8606      58 -88.8453      59 -88.8754      60 -88.6690
```

| Site | Energy at the core (eV) | Below the element's mean (eV) | Madelung potential of the Bader charges (V) | Of the nominal charges (V) |
| --- | --- | --- | --- | --- |
| Sr1 | -60.075 | +0.06 | -15.21 | -20.59 |
| Sr2 | -59.861 | -0.16 | -15.63 | -21.34 |
| Sr3 | -60.086 | +0.07 | -15.20 | -20.59 |
| Sr4 | -60.050 | +0.03 | -15.24 | -20.79 |
| Eu1 | -88.861 | +0.05 | -15.26 | -21.05 |
| Eu2 | -88.845 | +0.03 | -15.30 | -21.25 |
| Eu3 | -88.875 | +0.06 | -15.26 | -21.05 |
| Eu4 | -88.669 | -0.14 | -15.76 | -21.94 |
| Cd1 | -72.141 | +0.04 | -15.41 | -23.30 |
| Cd2 | -72.142 | +0.04 | -15.35 | -23.18 |
| Cd3 | -72.067 | -0.04 | -15.81 | -23.74 |
| Cd4 | -72.062 | -0.04 | -15.83 | -23.74 |
| Se1 | -61.135 | +0.10 | -21.79 | -41.87 |
| Se2 | -61.097 | +0.06 | -22.12 | -42.58 |
| Se3 | -61.107 | +0.07 | -22.20 | -42.60 |
| Se4 | -61.131 | +0.10 | -21.78 | -41.90 |
| Se5 | -60.978 | -0.06 | -22.30 | -42.54 |
| Se6 | -61.078 | +0.04 | -21.93 | -41.99 |
| Se7 | -60.968 | -0.07 | -22.38 | -42.10 |
| Se8 | -60.961 | -0.07 | -22.38 | -42.72 |
| Se9 | -60.997 | -0.04 | -22.33 | -42.58 |
| Se10 | -60.942 | -0.09 | -22.48 | -42.28 |
| Se11 | -61.024 | -0.01 | -21.97 | -42.18 |
| Se12 | -60.999 | -0.04 | -22.38 | -42.43 |
| O1 | -120.162 | +0.20 | +13.51 | +24.72 |
| O2 | -120.060 | +0.10 | +13.17 | +24.25 |
| O3 | -120.150 | +0.19 | +12.66 | +22.50 |
| O4 | -120.081 | +0.12 | +13.31 | +24.47 |
| O5 | -120.022 | +0.06 | +12.58 | +23.89 |
| O6 | -120.171 | +0.21 | +13.68 | +24.91 |
| O7 | -120.038 | +0.07 | +12.71 | +24.02 |
| O8 | -119.991 | +0.03 | +11.83 | +22.10 |
| O9 | -119.953 | -0.01 | +13.02 | +23.54 |
| O10 | -120.152 | +0.19 | +12.54 | +22.45 |
| O11 | -120.012 | +0.05 | +11.92 | +22.26 |
| O12 | -119.995 | +0.03 | +13.25 | +23.82 |
| O13 | -119.988 | +0.02 | +13.48 | +24.38 |
| O14 | -120.006 | +0.04 | +13.51 | +24.38 |
| O15 | -119.881 | -0.08 | +13.98 | +22.84 |
| O16 | -120.018 | +0.05 | +14.16 | +24.89 |
| O17 | -119.881 | -0.08 | +13.73 | +23.75 |
| O18 | -119.867 | -0.10 | +13.83 | +24.19 |
| O19 | -119.799 | -0.16 | +14.05 | +24.21 |
| O20 | -119.917 | -0.05 | +13.79 | +22.43 |
| O21 | -119.821 | -0.14 | +12.96 | +23.72 |
| O22 | -120.013 | +0.05 | +13.26 | +22.60 |
| O23 | -119.994 | +0.03 | +13.85 | +22.76 |
| O24 | -119.928 | -0.04 | +13.94 | +24.27 |
| O25 | -119.894 | -0.07 | +13.95 | +24.37 |
| O26 | -119.973 | +0.01 | +14.01 | +24.76 |
| O27 | -119.926 | -0.04 | +12.78 | +22.13 |
| O28 | -119.950 | -0.01 | +13.23 | +24.06 |
| O29 | -119.795 | -0.17 | +13.82 | +24.05 |
| O30 | -119.992 | +0.03 | +13.48 | +24.42 |
| O31 | -119.863 | -0.10 | +13.33 | +23.42 |
| O32 | -119.951 | -0.01 | +13.41 | +22.42 |
| O33 | -119.943 | -0.02 | +13.94 | +24.20 |
| O34 | -119.828 | -0.14 | +13.61 | +22.41 |
| O35 | -119.860 | -0.10 | +13.22 | +21.91 |
| O36 | -119.816 | -0.15 | +12.69 | +23.37 |

The Madelung potentials are Ewald sums over point charges at the other nuclei. A higher one binds electrons more tightly, but it leaves out the atom's own charge and the shapes of its neighbours, so it need not follow small shifts. Their energy, E = ½ Σ qV, is -11.43 eV per atom with the Bader charges and -35.45 with the nominal ones.

### Ordering F1-107 (P1)

The cell has 60 atoms, and these vectors in Å, which fix the axes x, y and z and all fractional coordinates: a₁ = (9.4638, 0.0042, 0.0054); a₂ = (4.0729, 8.7685, -0.0016); a₃ = (1.6050, 0.6010, 10.6951). The density is that of r²SCAN+rVV10 in VASP at 600 eV, on a 2×2×2 mesh of k-points, and is tabulated on a grid of 144×144×160 points. A Hubbard U − J of 5.8 eV on the f shell of Eu is added, as calculated in VASP for this composition, chosen within the range tried to match HSE06's gap, and the structure is kept as it was relaxed, without a U and with the relaxation's own spins. The spins are parallel, as in the relaxation, which need not be the lowest order.

```
       N       E                     dE             d eps       ncg     rms          rms(c)
DAV:   1     0.680248601308E+04    0.68025E+04   -0.21307E+05  9728   0.186E+03
DAV:   2     0.539542822930E+03   -0.62629E+04   -0.56738E+04 13256   0.826E+02
DAV:   3    -0.812724824874E+03   -0.13523E+04   -0.12777E+04 15168   0.330E+02
DAV:   4    -0.954553120280E+03   -0.14183E+03   -0.13804E+03 15808   0.115E+02
DAV:   5    -0.965094342756E+03   -0.10541E+02   -0.10370E+02 16552   0.321E+01
DAV:   6    -0.965937879295E+03   -0.84354E+00   -0.83601E+00 16744   0.897E+00    0.869E+01
DAV:   7    -0.803877757907E+03    0.16206E+03   -0.48460E+01 14360   0.289E+01    0.582E+01
DAV:   8    -0.790792008331E+03    0.13086E+02   -0.12220E+02 15240   0.350E+01    0.485E+01
DAV:   9    -0.793107343661E+03   -0.23153E+01   -0.16416E+01 16048   0.116E+01    0.414E+01
DAV:  10    -0.792793106019E+03    0.31424E+00   -0.20422E+00 16168   0.675E+00    0.348E+01
DAV:  11    -0.793226751053E+03   -0.43365E+00   -0.57801E+00 15880   0.120E+01    0.270E+01
DAV:  12    -0.792938239808E+03    0.28851E+00   -0.16547E+00 15008   0.584E+00    0.884E+00
DAV:  13    -0.792950044577E+03   -0.11805E-01   -0.50453E-01 17808   0.210E+00    0.564E+00
DAV:  14    -0.792955371319E+03   -0.53267E-02   -0.24174E-01 17640   0.167E+00    0.293E+00
DAV:  15    -0.792973747669E+03   -0.18376E-01   -0.11735E-01 17960   0.114E+00    0.159E+00
DAV:  16    -0.792980699246E+03   -0.69516E-02   -0.57276E-02 19168   0.647E-01    0.154E+00
DAV:  17    -0.792984432604E+03   -0.37334E-02   -0.32567E-02 18952   0.425E-01    0.102E+00
DAV:  18    -0.792986410341E+03   -0.19777E-02   -0.19278E-02 19216   0.302E-01    0.480E-01
DAV:  19    -0.792987479805E+03   -0.10695E-02   -0.12589E-02 19024   0.259E-01    0.307E-01
DAV:  20    -0.792988218044E+03   -0.73824E-03   -0.74350E-03 19048   0.183E-01    0.152E-01
DAV:  21    -0.792988663773E+03   -0.44573E-03   -0.49020E-03 18800   0.129E-01    0.124E-01
DAV:  22    -0.792988953769E+03   -0.29000E-03   -0.31938E-03 17568   0.110E-01    0.608E-02
DAV:  23    -0.792989146292E+03   -0.19252E-03   -0.19794E-03 13184   0.731E-02    0.513E-02
DAV:  24    -0.792989273066E+03   -0.12677E-03   -0.12924E-03 11456   0.566E-02    0.408E-02
DAV:  25    -0.792989352949E+03   -0.79882E-04   -0.81904E-04  9856   0.410E-02    0.422E-02
DAV:  26    -0.792989403740E+03   -0.50791E-04   -0.51462E-04  8112   0.328E-02    0.460E-02
DAV:  27    -0.792989439370E+03   -0.35631E-04   -0.33052E-04  7488   0.274E-02    0.431E-02
DAV:  28    -0.792989465441E+03   -0.26071E-04   -0.22400E-04  7024   0.253E-02    0.449E-02
DAV:  29    -0.792989480709E+03   -0.15268E-04   -0.14698E-04  6640   0.214E-02
   1 F= -.79298948E+03 E0= -.79298948E+03  d E =-.689531E-17  mag=    28.0000
```

This is critic2's table, with the atoms in order of atomic number. Volumes are in bohr³, each of 0.14818 Å³. The last column has the valence electrons in each basin, and the columns cp, ncp and mult, which label the sites, aren't used. Nor are Pop and Lap, the sums of the whole density and its Laplacian, which the cusps spoil.

```
* Integrated atomic properties
# Integrable properties 1 to 4
# Id   cp   ncp   Name  Z   mult     Volume            Pop             Lap          electrons
  1    1    1      O    8   --   9.27695433E+01  9.20735519E+00 -1.04864731E+00  7.15368103E+00
  2    2    2      O    8   --   9.23590949E+01  9.12658386E+00  6.19170342E-01  7.15327275E+00
  3    3    3      O    8   --   9.99248912E+01  9.21604685E+00 -5.06303889E-01  7.21752430E+00
  4    4    4      O    8   --   9.40544324E+01  9.18772890E+00  1.83496696E-01  7.15118505E+00
  5    5    5      O    8   --   1.01881952E+02  9.18100782E+00  7.61400037E+00  7.19303395E+00
  6    6    6      O    8   --   1.01234537E+02  9.21150582E+00 -3.43890831E-01  7.18813503E+00
  7    7    7      O    8   --   1.02947630E+02  9.16849602E+00  2.53552074E+00  7.19745689E+00
  8    8    8      O    8   --   9.71904263E+01  9.17423987E+00 -2.62000627E+00  7.20370727E+00
  9    9    9      O    8   --   1.03427122E+02  9.19248010E+00  3.82442729E+00  7.19939192E+00
  10   10   10     O    8   --   1.02205802E+02  9.18321234E+00  6.67987215E+00  7.21370573E+00
  11   11   11     O    8   --   9.70396569E+01  9.17479480E+00 -8.13841807E-01  7.20252037E+00
  12   12   12     O    8   --   1.02083614E+02  9.22680686E+00  4.24547268E+00  7.19651852E+00
  13   13   13     O    8   --   1.04316972E+02  9.24546833E+00 -2.24497438E-01  7.19769548E+00
  14   14   14     O    8   --   9.72162873E+01  9.15202870E+00 -2.61983111E-02  7.14927895E+00
  15   15   15     O    8   --   9.80542839E+01  9.17797390E+00 -1.49023034E-01  7.17699954E+00
  16   16   16     O    8   --   9.85959405E+01  9.16312972E+00  3.37850274E-01  7.19422046E+00
  17   17   17     O    8   --   1.01329950E+02  9.17362174E+00  2.46124156E+00  7.19815954E+00
  18   18   18     O    8   --   9.31377163E+01  9.19140166E+00 -3.08335729E-02  7.16074886E+00
  19   19   19     O    8   --   9.53782457E+01  9.14551635E+00  8.58801081E-01  7.14728464E+00
  20   20   20     O    8   --   9.28256912E+01  9.15094249E+00 -9.04771402E-02  7.17037531E+00
  21   21   21     O    8   --   1.01049019E+02  9.17228711E+00 -1.75540734E+00  7.18084484E+00
  22   22   22     O    8   --   9.63222011E+01  9.22728555E+00  5.00083663E-02  7.20759391E+00
  23   23   23     O    8   --   9.57639659E+01  9.14512831E+00  4.35210557E+00  7.16876997E+00
  24   24   24     O    8   --   9.78802273E+01  9.16485359E+00  6.77007650E-01  7.15893476E+00
  25   25   25     O    8   --   9.25570472E+01  9.13401895E+00 -5.80532245E-01  7.14817023E+00
  26   26   26     O    8   --   9.75638645E+01  9.18094352E+00  1.85299833E+00  7.18273990E+00
  27   27   27     O    8   --   8.99559232E+01  9.14479617E+00  5.15308502E-01  7.14618050E+00
  28   28   28     O    8   --   9.46976681E+01  9.13278050E+00  3.67325865E-01  7.14547793E+00
  29   29   29     O    8   --   9.52546108E+01  9.14823284E+00  1.55276333E+00  7.12300511E+00
  30   30   30     O    8   --   9.43496316E+01  9.15972600E+00 -9.01540328E-01  7.15084005E+00
  31   31   31     O    8   --   9.91056952E+01  9.16766967E+00  3.15108867E+00  7.16786322E+00
  32   32   32     O    8   --   9.85473408E+01  9.33139728E+00 -7.88989466E+00  7.15524939E+00
  33   33   33     O    8   --   9.35302366E+01  9.19038006E+00 -4.49300494E-01  7.12556496E+00
  34   34   34     O    8   --   9.10857312E+01  9.11337128E+00  4.51593361E-01  7.12964496E+00
  35   35   35     O    8   --   9.76069107E+01  9.19925376E+00 -3.66159913E+00  7.16118504E+00
  36   36   36     O    8   --   9.67671803E+01  9.14128158E+00 -4.80075942E-01  7.15549894E+00
  37   37   37     Se   34  --   1.01527794E+02  3.07030754E+01  2.02526978E+00  4.05757747E+00
  38   38   38     Se   34  --   9.86113312E+01  3.11980070E+01 -3.13800314E+00  4.04765345E+00
  39   39   39     Se   34  --   9.53795683E+01  3.08953673E+01 -3.36574878E+00  4.02065796E+00
  40   40   40     Se   34  --   1.00676391E+02  3.05361010E+01 -6.00832470E-01  4.05096910E+00
  41   41   41     Se   34  --   9.64740015E+01  3.12104066E+01 -4.13265090E-01  4.03922537E+00
  42   42   42     Se   34  --   9.73424349E+01  3.41317962E+01 -6.16292148E+00  4.02691627E+00
  43   43   43     Se   34  --   1.02868080E+02  3.08359334E+01 -1.36147507E+00  4.07115679E+00
  44   44   44     Se   34  --   9.64911426E+01  3.05477668E+01 -5.76695724E-01  4.02815762E+00
  45   45   45     Se   34  --   9.38457692E+01  3.08383548E+01  1.34497463E-01  4.03105708E+00
  46   46   46     Se   34  --   9.88065035E+01  3.08732940E+01 -1.01081253E-01  4.05620624E+00
  47   47   47     Se   34  --   9.44377881E+01  3.49230564E+01 -1.19915182E+01  4.04109353E+00
  48   48   48     Se   34  --   9.47271625E+01  3.05953297E+01 -2.57617844E-01  4.06287123E+00
  49   49   49     Sr   38  --   1.08709414E+02  3.47890667E+01  1.19408496E-01  8.34328718E+00
  50   50   50     Sr   38  --   1.10552226E+02  3.48685442E+01 -1.38492749E+00  8.34107682E+00
  51   51   51     Sr   38  --   1.11181991E+02  3.52067325E+01  8.23485693E-01  8.34548833E+00
  52   52   52     Sr   38  --   1.10250804E+02  4.44489786E+01  7.56504462E-01  8.34295155E+00
  53   53   53     Cd   48  --   9.99540328E+01  4.60317387E+01 -4.39094260E-02  1.06057647E+01
  54   54   54     Cd   48  --   9.80037241E+01  4.51098785E+01  3.91904465E+00  1.05933278E+01
  55   55   55     Cd   48  --   9.89654036E+01  4.50964665E+01  1.23532728E+00  1.05978326E+01
  56   56   56     Cd   48  --   9.99940386E+01  4.49325529E+01 -9.19687260E-01  1.06061131E+01
  57   57   57     Eu   63  --   1.19832692E+02  6.00370898E+01 -4.84679152E+00  1.53764004E+01
  58   58   58     Eu   63  --   1.19777923E+02  5.88015140E+01  1.05613315E+00  1.53802209E+01
  59   59   59     Eu   63  --   1.18973341E+02  6.04151924E+01  2.95999437E+00  1.53811065E+01
  60   60   60     Eu   63  --   1.20286325E+02  6.05412292E+01  1.37682635E+00  1.53804265E+01
------------------------------------------------------------------------------------------------
  Sum                            5.98768092E+03  1.27797122E+03  1.29105615E-11  4.43999998E+02
```

critic2 took 15.1 s, reading the grids included, with 16 threads (AMD EPYC).

The basins hold 444.000 of the cell's 444 valence electrons, and fill 887.28 of its 887.28 Å³. An atom's charge is the valence count that the calculation gives it, less the electrons N in its basin. Its radius is that of a sphere of the basin's volume.

The moments are sums of VASP's spin density in soft-edged spheres round the atoms, as large as can be without overlapping (radii Eu 1.11 Å). They miss the spin between the spheres, so they can lie below VASP's projected moments.

| Site | Atoms | Fractional position | Valence | N | Charge (e) | Volume (Å³) | Radius (Å) | Moment in a sphere (μB) |
| --- | --- | --- | --- | --- | --- | --- | --- | --- |
| Sr1 | 1 | 0.760 0.619 0.990 | 10 | 8.343 | +1.657 | 16.11 | 1.57 | 0.00 |
| Sr2 | 1 | 0.237 0.385 0.011 | 10 | 8.341 | +1.659 | 16.38 | 1.58 | 0.00 |
| Sr3 | 1 | 0.431 0.283 0.648 | 10 | 8.345 | +1.655 | 16.48 | 1.58 | 0.00 |
| Sr4 | 1 | 0.187 0.035 0.905 | 10 | 8.343 | +1.657 | 16.34 | 1.57 | 0.00 |
| Eu1 | 1 | 0.489 0.623 0.755 | 17 | 15.376 | +1.624 | 17.76 | 1.62 | +6.79 |
| Eu2 | 1 | 0.574 0.722 0.352 | 17 | 15.380 | +1.620 | 17.75 | 1.62 | +6.79 |
| Eu3 | 1 | 0.520 0.371 0.244 | 17 | 15.381 | +1.619 | 17.63 | 1.61 | +6.79 |
| Eu4 | 1 | 0.140 0.296 0.419 | 17 | 15.380 | +1.620 | 17.82 | 1.62 | +6.79 |
| Cd1 | 1 | 0.855 0.703 0.582 | 12 | 10.606 | +1.394 | 14.81 | 1.52 | 0.00 |
| Cd2 | 1 | 0.815 0.970 0.086 | 12 | 10.593 | +1.407 | 14.52 | 1.51 | 0.00 |
| Cd3 | 1 | 0.907 0.053 0.663 | 12 | 10.598 | +1.402 | 14.67 | 1.52 | 0.00 |
| Cd4 | 1 | 0.099 0.945 0.329 | 12 | 10.606 | +1.394 | 14.82 | 1.52 | 0.00 |
| Se1 | 1 | 0.588 0.935 0.824 | 6 | 4.058 | +1.942 | 15.04 | 1.53 | 0.00 |
| Se2 | 1 | 0.010 0.374 0.768 | 6 | 4.048 | +1.952 | 14.61 | 1.52 | 0.00 |
| Se3 | 1 | 0.656 0.280 0.894 | 6 | 4.021 | +1.979 | 14.13 | 1.50 | 0.00 |
| Se4 | 1 | 0.089 0.741 0.828 | 6 | 4.051 | +1.949 | 14.92 | 1.53 | 0.00 |
| Se5 | 1 | 0.898 0.262 0.165 | 6 | 4.039 | +1.961 | 14.30 | 1.51 | 0.00 |
| Se6 | 1 | 0.353 0.714 0.107 | 6 | 4.027 | +1.973 | 14.42 | 1.51 | 0.00 |
| Se7 | 1 | 0.982 0.646 0.227 | 6 | 4.071 | +1.929 | 15.24 | 1.54 | 0.00 |
| Se8 | 1 | 0.425 0.065 0.172 | 6 | 4.028 | +1.972 | 14.30 | 1.51 | 0.00 |
| Se9 | 1 | 0.232 0.606 0.493 | 6 | 4.031 | +1.969 | 13.91 | 1.49 | 0.00 |
| Se10 | 1 | 0.692 0.040 0.439 | 6 | 4.056 | +1.944 | 14.64 | 1.52 | 0.00 |
| Se11 | 1 | 0.319 0.953 0.555 | 6 | 4.041 | +1.959 | 13.99 | 1.49 | 0.00 |
| Se12 | 1 | 0.772 0.399 0.504 | 6 | 4.063 | +1.937 | 14.04 | 1.50 | 0.00 |
| O1 | 1 | 0.661 0.041 0.720 | 6 | 7.154 | -1.154 | 13.75 | 1.49 | 0.00 |
| O2 | 1 | 0.621 0.223 0.047 | 6 | 7.153 | -1.153 | 13.69 | 1.48 | -0.01 |
| O3 | 1 | 0.469 0.366 0.849 | 6 | 7.218 | -1.218 | 14.81 | 1.52 | -0.01 |
| O4 | 1 | 0.037 0.444 0.618 | 6 | 7.151 | -1.151 | 13.94 | 1.49 | -0.01 |
| O5 | 1 | 0.342 0.118 0.553 | 6 | 7.193 | -1.193 | 15.10 | 1.53 | -0.01 |
| O6 | 1 | 0.022 0.623 0.920 | 6 | 7.188 | -1.188 | 15.00 | 1.53 | 0.00 |
| O7 | 1 | 0.325 0.553 0.104 | 6 | 7.197 | -1.197 | 15.26 | 1.54 | -0.01 |
| O8 | 1 | 0.336 0.247 0.229 | 6 | 7.204 | -1.204 | 14.40 | 1.51 | -0.02 |
| O9 | 1 | 0.325 0.099 0.047 | 6 | 7.199 | -1.199 | 15.33 | 1.54 | 0.00 |
| O10 | 1 | 0.198 0.294 0.810 | 6 | 7.214 | -1.214 | 15.15 | 1.53 | 0.00 |
| O11 | 1 | 0.321 0.427 0.434 | 6 | 7.202 | -1.202 | 14.38 | 1.51 | -0.02 |
| O12 | 1 | 0.343 0.570 0.613 | 6 | 7.197 | -1.197 | 15.13 | 1.53 | -0.01 |
| O13 | 1 | 0.974 0.376 0.075 | 6 | 7.198 | -1.198 | 15.46 | 1.55 | 0.00 |
| O14 | 1 | 0.960 0.587 0.380 | 6 | 7.149 | -1.149 | 14.41 | 1.51 | -0.01 |
| O15 | 1 | 0.793 0.726 0.186 | 6 | 7.177 | -1.177 | 14.53 | 1.51 | -0.01 |
| O16 | 1 | 0.394 0.760 0.953 | 6 | 7.194 | -1.194 | 14.61 | 1.52 | -0.01 |
| O17 | 1 | 0.680 0.442 0.904 | 6 | 7.198 | -1.198 | 15.02 | 1.53 | -0.01 |
| O18 | 1 | 0.347 0.965 0.279 | 6 | 7.161 | -1.161 | 13.80 | 1.49 | -0.01 |
| O19 | 1 | 0.671 0.872 0.457 | 6 | 7.147 | -1.147 | 14.13 | 1.50 | -0.01 |
| O20 | 1 | 0.684 0.578 0.565 | 6 | 7.170 | -1.170 | 13.76 | 1.49 | -0.02 |
| O21 | 1 | 0.661 0.438 0.384 | 6 | 7.181 | -1.181 | 14.97 | 1.53 | -0.01 |
| O22 | 1 | 0.538 0.630 0.156 | 6 | 7.208 | -1.208 | 14.27 | 1.50 | -0.01 |
| O23 | 1 | 0.676 0.754 0.766 | 6 | 7.169 | -1.169 | 14.19 | 1.50 | -0.01 |
| O24 | 1 | 0.681 0.902 0.953 | 6 | 7.159 | -1.159 | 14.50 | 1.51 | 0.00 |
| O25 | 1 | 0.303 0.711 0.385 | 6 | 7.148 | -1.148 | 13.72 | 1.48 | -0.01 |
| O26 | 1 | 0.305 0.897 0.709 | 6 | 7.183 | -1.183 | 14.46 | 1.51 | -0.01 |
| O27 | 1 | 0.127 0.032 0.520 | 6 | 7.146 | -1.146 | 13.33 | 1.47 | -0.01 |
| O28 | 1 | 0.698 0.087 0.283 | 6 | 7.146 | -1.146 | 14.03 | 1.50 | -0.01 |
| O29 | 1 | 0.007 0.812 0.221 | 6 | 7.123 | -1.123 | 14.12 | 1.50 | 0.00 |
| O30 | 1 | 0.702 0.294 0.611 | 6 | 7.151 | -1.151 | 13.98 | 1.49 | 0.00 |
| O31 | 1 | 0.992 0.209 0.753 | 6 | 7.168 | -1.168 | 14.69 | 1.52 | 0.00 |
| O32 | 1 | 0.000 0.910 0.900 | 6 | 7.155 | -1.155 | 14.60 | 1.52 | 0.00 |
| O33 | 1 | 0.988 0.792 0.699 | 6 | 7.126 | -1.126 | 13.86 | 1.49 | 0.00 |
| O34 | 1 | 0.883 0.970 0.472 | 6 | 7.130 | -1.130 | 13.50 | 1.48 | 0.00 |
| O35 | 1 | 0.977 0.097 0.088 | 6 | 7.161 | -1.161 | 14.46 | 1.51 | 0.00 |
| O36 | 1 | 0.004 0.204 0.289 | 6 | 7.155 | -1.155 | 14.34 | 1.51 | -0.01 |

For an error bar the charges were found again in r²SCAN+U with lighter settings: 500 eV, a 1×1×1 mesh, a grid of 120×120×128 points and no rVV10.

```
* Integrated atomic properties
# Integrable properties 1 to 4
# Id   cp   ncp   Name  Z   mult     Volume            Pop             Lap          electrons
  1    1    1      O    8   --   9.26807976E+01  9.20521547E+00  4.05855551E+00  7.15155810E+00
  2    2    2      O    8   --   9.21910231E+01  9.17213457E+00 -6.28258825E-02  7.15084124E+00
  3    3    3      O    8   --   9.99112452E+01  9.22979466E+00 -1.26196759E+00  7.21707577E+00
  4    4    4      O    8   --   9.38851731E+01  9.14596984E+00 -1.36034572E-01  7.14946167E+00
  5    5    5      O    8   --   1.01992751E+02  9.26267364E+00  2.35704980E+00  7.19246666E+00
  6    6    6      O    8   --   1.01254413E+02  9.15841608E+00 -1.02601819E-01  7.18679400E+00
  7    7    7      O    8   --   1.03029697E+02  9.19055156E+00  3.74154960E+00  7.19743000E+00
  8    8    8      O    8   --   9.70532376E+01  9.17240229E+00 -1.96424318E+00  7.20328359E+00
  9    9    9      O    8   --   1.03332468E+02  9.52328226E+00 -7.59369400E-01  7.19780869E+00
  10   10   10     O    8   --   1.02171623E+02  9.19314219E+00  4.61376816E-01  7.21322877E+00
  11   11   11     O    8   --   9.68951614E+01  9.12912247E+00  1.47943184E+00  7.20172613E+00
  12   12   12     O    8   --   1.01962560E+02  9.12794030E+00 -8.55236318E-02  7.19491770E+00
  13   13   13     O    8   --   1.04394523E+02  9.20456842E+00 -8.73481165E-01  7.19683294E+00
  14   14   14     O    8   --   9.70621625E+01  9.09210461E+00 -1.10055422E+00  7.14759344E+00
  15   15   15     O    8   --   9.80216272E+01  9.27644738E+00  1.07955393E+00  7.17762502E+00
  16   16   16     O    8   --   9.84719856E+01  9.20592260E+00 -6.06987173E-02  7.19208785E+00
  17   17   17     O    8   --   1.01455452E+02  9.15614364E+00  2.88327057E+00  7.19856347E+00
  18   18   18     O    8   --   9.30268530E+01  9.13026463E+00  3.06092862E+00  7.15888717E+00
  19   19   19     O    8   --   9.54645217E+01  9.07014449E+00  7.81388415E+00  7.14683907E+00
  20   20   20     O    8   --   9.26919688E+01  9.12595948E+00  3.48927269E+00  7.16905541E+00
  21   21   21     O    8   --   1.00920994E+02  9.15868294E+00  3.04079877E+00  7.17979450E+00
  22   22   22     O    8   --   9.62551080E+01  9.20900767E+00  1.48418777E+00  7.20683578E+00
  23   23   23     O    8   --   9.56193234E+01  9.17805721E+00 -3.24088016E-01  7.16744716E+00
  24   24   24     O    8   --   9.77676300E+01  9.23758038E+00 -9.49072282E-01  7.15716528E+00
  25   25   25     O    8   --   9.25159166E+01  9.09602213E+00  4.58152145E+00  7.14702749E+00
  26   26   26     O    8   --   9.74645843E+01  9.13886482E+00  2.18651535E-01  7.18110157E+00
  27   27   27     O    8   --   8.99035933E+01  9.11082044E+00 -1.00453087E-01  7.14401070E+00
  28   28   28     O    8   --   9.45055675E+01  9.14274541E+00 -6.00500693E+00  7.14284314E+00
  29   29   29     O    8   --   9.53672550E+01  9.09587913E+00  1.82994758E+00  7.12242253E+00
  30   30   30     O    8   --   9.43035053E+01  9.13815226E+00 -3.98524034E+00  7.14871872E+00
  31   31   31     O    8   --   9.92137245E+01  9.16548148E+00  6.46794279E+00  7.16785235E+00
  32   32   32     O    8   --   9.83641396E+01  9.20346644E+00  7.84304017E-02  7.15289254E+00
  33   33   33     O    8   --   9.34353722E+01  9.06141994E+00 -8.43486293E-01  7.12413175E+00
  34   34   34     O    8   --   9.10727596E+01  9.07320601E+00 -4.09130645E-01  7.12834667E+00
  35   35   35     O    8   --   9.75005316E+01  9.19056131E+00  1.47359694E+00  7.15942576E+00
  36   36   36     O    8   --   9.66225604E+01  9.15617063E+00  1.03308256E-01  7.15425843E+00
  37   37   37     Se   34  --   1.01678058E+02  3.04140285E+01  4.65305010E-01  4.06173909E+00
  38   38   38     Se   34  --   9.84954753E+01  3.13318474E+01 -5.40990556E+00  4.05024985E+00
  39   39   39     Se   34  --   9.52538147E+01  3.03505466E+01 -2.09264404E+00  4.02349541E+00
  40   40   40     Se   34  --   1.00791835E+02  3.15439956E+01  4.06293324E-01  4.05517060E+00
  41   41   41     Se   34  --   9.65079409E+01  3.08933206E+01 -8.72806797E-01  4.04264403E+00
  42   42   42     Se   34  --   9.72871222E+01  3.05823238E+01 -2.67141606E+00  4.03032080E+00
  43   43   43     Se   34  --   1.02822176E+02  3.07539778E+01 -2.29810391E+00  4.07395953E+00
  44   44   44     Se   34  --   9.66756424E+01  3.77708698E+01  6.32108142E+00  4.03224473E+00
  45   45   45     Se   34  --   9.39891672E+01  3.15024410E+01  1.09859994E+00  4.03524925E+00
  46   46   46     Se   34  --   9.87877956E+01  3.73862715E+01 -6.80853937E+00  4.06052692E+00
  47   47   47     Se   34  --   9.43879836E+01  3.05316744E+01 -4.16696026E+00  4.04523830E+00
  48   48   48     Se   34  --   9.48269098E+01  3.04176804E+01  5.03166633E-01  4.06684127E+00
  49   49   49     Sr   38  --   1.08843003E+02  3.48184637E+01 -1.24192955E-01  8.34318654E+00
  50   50   50     Sr   38  --   1.10638633E+02  3.46630965E+01  8.66470578E-01  8.34079645E+00
  51   51   51     Sr   38  --   1.11305451E+02  3.64796553E+01  6.19970536E+00  8.34565174E+00
  52   52   52     Sr   38  --   1.10402212E+02  3.49333893E+01 -4.59025838E-01  8.34262577E+00
  53   53   53     Cd   48  --   1.00109194E+02  4.39585798E+01 -3.16976014E+00  1.06062979E+01
  54   54   54     Cd   48  --   9.81583839E+01  4.60494514E+01 -2.99415783E+00  1.05948204E+01
  55   55   55     Cd   48  --   9.90770304E+01  4.56093846E+01 -5.62588923E+00  1.05978456E+01
  56   56   56     Cd   48  --   1.00105610E+02  4.54682765E+01 -4.48644859E+00  1.06055698E+01
  57   57   57     Eu   63  --   1.20013947E+02  5.70672985E+01  3.51781603E-02  1.53756172E+01
  58   58   58     Eu   63  --   1.19977012E+02  6.01275780E+01 -4.96087108E+00  1.53795540E+01
  59   59   59     Eu   63  --   1.19228669E+02  5.78825637E+01  5.74529561E-01  1.53812776E+01
  60   60   60     Eu   63  --   1.20536050E+02  5.63184510E+01 -1.00908957E+00  1.53807245E+01
------------------------------------------------------------------------------------------------
  Sum                            5.98768092E+03  1.26698348E+03  9.94093696E-13  4.43999998E+02
```

critic2 took 5.4 s, reading the grids included, with 16 threads (AMD EPYC).

Then they were found with those settings in the hybrid HSE06, with no U.

```
       N       E                     dE             d eps       ncg     rms          rms(c)
DAV:   1    -0.522302912991E+03   -0.52230E+03   -0.91531E+00  1200   0.111E+01    0.855E+00
DAV:   2    -0.522474673629E+03   -0.17176E+00   -0.11351E+00  1792   0.410E+00    0.107E+01
DAV:   3    -0.522480704697E+03   -0.60311E-02   -0.10610E-01  1936   0.890E-01    0.978E+00
DAV:   4    -0.522476754824E+03    0.39499E-02   -0.21068E-02  1472   0.337E-01    0.789E+00
DAV:   5    -0.522474016905E+03    0.27379E-02   -0.84249E-03  1072   0.236E-01    0.605E+00
DAV:   6    -0.522472482502E+03    0.15344E-02   -0.42097E-03   928   0.194E-01    0.458E+00
DAV:   7    -0.522471697985E+03    0.78452E-03   -0.24599E-03   784   0.209E-01    0.347E+00
DAV:   8    -0.522471318625E+03    0.37936E-03   -0.19872E-03   736   0.186E-01    0.263E+00
DAV:   9    -0.522471178635E+03    0.13999E-03   -0.14900E-03   736   0.188E-01    0.199E+00
DAV:  10    -0.522471147323E+03    0.31313E-04   -0.11598E-03   736   0.162E-01    0.151E+00
DAV:  11    -0.522471161215E+03   -0.13893E-04   -0.80587E-04   704   0.152E-01    0.115E+00
DAV:  12    -0.522471190058E+03   -0.28843E-04   -0.59089E-04   640   0.132E-01    0.872E-01
DAV:  13    -0.522471224314E+03   -0.34256E-04   -0.45174E-04   640   0.118E-01    0.666E-01
DAV:  14    -0.522471256579E+03   -0.32265E-04   -0.35163E-04   640   0.103E-01
   1 F= -.52247126E+03 E0= -.52247126E+03  d E =-.102935E-35  mag=    28.0000
```

```
* Integrated atomic properties
# Integrable properties 1 to 4
# Id   cp   ncp   Name  Z   mult     Volume            Pop             Lap          electrons
  1    1    1      O    8   --   9.32296581E+01  9.22445424E+00  4.15928485E+00  7.17044220E+00
  2    2    2      O    8   --   9.26165806E+01  9.19218808E+00  2.61788773E-02  7.17041980E+00
  3    3    3      O    8   --   1.00104748E+02  9.24434196E+00 -1.17556608E+00  7.23128070E+00
  4    4    4      O    8   --   9.43672667E+01  9.16620064E+00 -3.56644999E-02  7.16924481E+00
  5    5    5      O    8   --   1.02330114E+02  9.27949018E+00  2.37231319E+00  7.20899238E+00
  6    6    6      O    8   --   1.01761225E+02  9.17563862E+00 -1.06210813E-02  7.20371254E+00
  7    7    7      O    8   --   1.03368400E+02  9.20738927E+00  3.75990151E+00  7.21393879E+00
  8    8    8      O    8   --   9.72012179E+01  9.18926045E+00 -1.88436955E+00  7.21972883E+00
  9    9    9      O    8   --   1.03732762E+02  9.53878253E+00 -7.88747638E-01  7.21312288E+00
  10   10   10     O    8   --   1.02426842E+02  9.20689356E+00  4.43041592E-01  7.22663857E+00
  11   11   11     O    8   --   9.70278498E+01  9.14565612E+00  1.45570737E+00  7.21787543E+00
  12   12   12     O    8   --   1.02279560E+02  9.14492835E+00 -2.14466716E-01  7.21154586E+00
  13   13   13     O    8   --   1.04841063E+02  9.22067543E+00 -8.79830024E-01  7.21257139E+00
  14   14   14     O    8   --   9.75635169E+01  9.11313876E+00 -1.14756790E+00  7.16824063E+00
  15   15   15     O    8   --   9.83576465E+01  9.29347233E+00  8.34392699E-01  7.19443563E+00
  16   16   16     O    8   --   9.88315376E+01  9.22370296E+00 -6.92221830E-02  7.20946875E+00
  17   17   17     O    8   --   1.01802790E+02  9.17345940E+00  2.87585565E+00  7.21547432E+00
  18   18   18     O    8   --   9.34844578E+01  9.15090488E+00  3.03700771E+00  7.17903778E+00
  19   19   19     O    8   --   9.58351068E+01  9.08794249E+00  8.72301276E+00  7.16432073E+00
  20   20   20     O    8   --   9.29216151E+01  9.14391085E+00  3.49916464E+00  7.18660993E+00
  21   21   21     O    8   --   1.01236445E+02  9.17749471E+00  3.44685231E+00  7.19824994E+00
  22   22   22     O    8   --   9.63994205E+01  9.22485917E+00  1.48018147E+00  7.22231672E+00
  23   23   23     O    8   --   9.59717905E+01  9.19536930E+00 -3.05532809E-01  7.18441665E+00
  24   24   24     O    8   --   9.82272510E+01  9.25473292E+00 -1.08493986E+00  7.17403046E+00
  25   25   25     O    8   --   9.29461352E+01  9.11594926E+00  4.41150581E+00  7.16652892E+00
  26   26   26     O    8   --   9.79032165E+01  9.15768817E+00  1.04844574E-01  7.19952418E+00
  27   27   27     O    8   --   9.02699693E+01  9.12787185E+00 -9.55174387E-02  7.16066976E+00
  28   28   28     O    8   --   9.50329209E+01  9.16342903E+00 -6.02186048E+00  7.16319154E+00
  29   29   29     O    8   --   9.59095074E+01  9.11396859E+00  1.93051087E+00  7.14020576E+00
  30   30   30     O    8   --   9.47583069E+01  9.15653012E+00 -3.84931675E+00  7.16671291E+00
  31   31   31     O    8   --   9.96625182E+01  9.18232424E+00  6.46310365E+00  7.18430355E+00
  32   32   32     O    8   --   9.89225096E+01  9.22131183E+00  7.89234499E-02  7.17045205E+00
  33   33   33     O    8   --   9.39557343E+01  9.07945833E+00 -7.27123156E-01  7.14179694E+00
  34   34   34     O    8   --   9.16118393E+01  9.09098471E+00 -4.88019965E-01  7.14581863E+00
  35   35   35     O    8   --   9.79638777E+01  9.20714114E+00  1.27189661E+00  7.17565260E+00
  36   36   36     O    8   --   9.69796654E+01  9.17352417E+00  1.91668485E-02  7.17120993E+00
  37   37   37     Se   34  --   1.00772871E+02  3.03747726E+01  4.74730288E-01  4.02329510E+00
  38   38   38     Se   34  --   9.75994608E+01  3.12933872E+01 -5.58273448E+00  4.01250551E+00
  39   39   39     Se   34  --   9.45166657E+01  3.03141286E+01 -2.10658101E+00  3.98788643E+00
  40   40   40     Se   34  --   9.98523792E+01  3.15074665E+01  3.98503406E-01  4.01930640E+00
  41   41   41     Se   34  --   9.56330952E+01  3.08589559E+01 -7.89910857E-01  4.00891705E+00
  42   42   42     Se   34  --   9.65084339E+01  3.05458891E+01 -2.50014604E+00  3.99474610E+00
  43   43   43     Se   34  --   1.01796429E+02  3.07151970E+01 -2.36071298E+00  4.03600867E+00
  44   44   44     Se   34  --   9.58361292E+01  3.77342637E+01  6.14355085E+00  3.99644428E+00
  45   45   45     Se   34  --   9.32538745E+01  3.14661668E+01  9.69940247E-01  3.99977936E+00
  46   46   46     Se   34  --   9.78484592E+01  3.73487283E+01 -8.04819775E+00  4.02379085E+00
  47   47   47     Se   34  --   9.34797791E+01  3.04963491E+01 -4.07178774E+00  4.01059360E+00
  48   48   48     Se   34  --   9.39939873E+01  3.03827173E+01  4.71703257E-01  4.03266442E+00
  49   49   49     Sr   38  --   1.08595764E+02  3.48107118E+01  3.19247893E-03  8.33553564E+00
  50   50   50     Sr   38  --   1.10396884E+02  3.46551708E+01  8.72528651E-01  8.33295157E+00
  51   51   51     Sr   38  --   1.11080966E+02  3.64717078E+01  6.05392767E+00  8.33781188E+00
  52   52   52     Sr   38  --   1.10168666E+02  3.49254560E+01 -4.25535779E-01  8.33478510E+00
  53   53   53     Cd   48  --   9.91366755E+01  4.39371883E+01 -3.30900380E+00  1.05853695E+01
  54   54   54     Cd   48  --   9.72497991E+01  4.60296262E+01 -2.62166328E+00  1.05753803E+01
  55   55   55     Cd   48  --   9.81368936E+01  4.55898107E+01 -5.48157039E+00  1.05786569E+01
  56   56   56     Cd   48  --   9.91621344E+01  4.54494464E+01 -4.46857411E+00  1.05871409E+01
  57   57   57     Eu   63  --   1.20270911E+02  5.70465908E+01  6.31883599E-02  1.53551039E+01
  58   58   58     Eu   63  --   1.20240320E+02  6.01063287E+01 -4.80038410E+00  1.53585522E+01
  59   59   59     Eu   63  --   1.19493349E+02  5.78617460E+01  5.04762115E-01  1.53606452E+01
  60   60   60     Eu   63  --   1.20821931E+02  5.62975239E+01 -1.00370533E+00  1.53599449E+01
------------------------------------------------------------------------------------------------
  Sum                            5.98768092E+03  1.26698440E+03 -3.87023746E-13  4.43999998E+02
```

The error bar is the root of the sum of the squares of the two changes in each element's mean. It covers the settings and the choice between these two functionals, and not the choice of how to divide space.

| Element | First run (e) | Lighter settings (e) | HSE06 (e) | ± |
| --- | --- | --- | --- | --- |
| Sr | +1.657 | +1.657 | +1.665 | 0.008 |
| Eu | +1.620 | +1.621 | +1.641 | 0.021 |
| Cd | +1.399 | +1.399 | +1.418 | 0.019 |
| Se | +1.956 | +1.952 | +1.988 | 0.036 |
| O | -1.171 | -1.170 | -1.188 | 0.017 |

Hirshfeld's rule divides space otherwise. It shares the density at each point among the atoms in proportion to their free, neutral densities, and usually gives smaller charges. Here it was applied to the smooth valence density of the first run.

```
* Integrated atomic properties
# Integrable properties 1 to 4
# Id   cp   ncp   Name  Z   mult     Volume            Pop             Lap          electrons
  1    1    1      O    8   --   6.03672391E+01  8.36117924E+00 -2.18438381E+00  6.29019209E+00
  2    2    2      O    8   --   5.91804390E+01  8.26400694E+00 -2.24626082E+00  6.27459362E+00
  3    3    3      O    8   --   6.01435580E+01  8.30135211E+00 -2.43346132E+00  6.28909795E+00
  4    4    4      O    8   --   5.97174173E+01  8.32725775E+00 -2.24806847E+00  6.27460251E+00
  5    5    5      O    8   --   6.19700441E+01  8.29539629E+00 -2.28477486E+00  6.29188401E+00
  6    6    6      O    8   --   6.27586851E+01  8.33423577E+00 -2.28859100E+00  6.29493749E+00
  7    7    7      O    8   --   6.22085090E+01  8.27792801E+00 -2.28887839E+00  6.29128210E+00
  8    8    8      O    8   --   5.91231237E+01  8.26883500E+00 -2.40657025E+00  6.28522651E+00
  9    9    9      O    8   --   6.32732459E+01  8.30755655E+00 -2.27969317E+00  6.29831112E+00
  10   10   10     O    8   --   6.12009449E+01  8.26596040E+00 -2.43081222E+00  6.28220724E+00
  11   11   11     O    8   --   5.91630831E+01  8.26802669E+00 -2.40540571E+00  6.28251066E+00
  12   12   12     O    8   --   6.18660887E+01  8.33803846E+00 -2.30260177E+00  6.29263922E+00
  13   13   13     O    8   --   6.27861287E+01  8.34918807E+00 -2.34680332E+00  6.28601341E+00
  14   14   14     O    8   --   6.12824721E+01  8.29923919E+00 -2.20839651E+00  6.28006216E+00
  15   15   15     O    8   --   6.07903173E+01  8.29924522E+00 -2.29954578E+00  6.28355330E+00
  16   16   16     O    8   --   6.07542954E+01  8.26399319E+00 -2.35245067E+00  6.28016938E+00
  17   17   17     O    8   --   6.19004059E+01  8.28386539E+00 -2.29384716E+00  6.29272841E+00
  18   18   18     O    8   --   5.93425579E+01  8.32739747E+00 -2.25017937E+00  6.28072728E+00
  19   19   19     O    8   --   6.06903272E+01  8.29976027E+00 -2.16244213E+00  6.28449540E+00
  20   20   20     O    8   --   5.82826726E+01  8.27002895E+00 -2.31198656E+00  6.27490971E+00
  21   21   21     O    8   --   6.11432743E+01  8.28652084E+00 -2.28400091E+00  6.28032085E+00
  22   22   22     O    8   --   5.88814661E+01  8.31692370E+00 -2.41459012E+00  6.28377140E+00
  23   23   23     O    8   --   6.00084012E+01  8.26938387E+00 -2.30395883E+00  6.27805437E+00
  24   24   24     O    8   --   6.24597235E+01  8.31757537E+00 -2.15274066E+00  6.29410472E+00
  25   25   25     O    8   --   5.92978497E+01  8.27434600E+00 -2.22830413E+00  6.27228361E+00
  26   26   26     O    8   --   6.11533784E+01  8.30180201E+00 -2.28112959E+00  6.28769591E+00
  27   27   27     O    8   --   5.82126755E+01  8.28961236E+00 -2.20216434E+00  6.27427436E+00
  28   28   28     O    8   --   6.08699108E+01  8.28992082E+00 -2.16477191E+00  6.28548674E+00
  29   29   29     O    8   --   6.19434969E+01  8.32970764E+00 -2.05731777E+00  6.28571514E+00
  30   30   30     O    8   --   6.02501387E+01  8.29650676E+00 -2.23445356E+00  6.27092215E+00
  31   31   31     O    8   --   6.23873769E+01  8.30924594E+00 -2.18146937E+00  6.29199277E+00
  32   32   32     O    8   --   6.25009348E+01  8.48377972E+00 -2.18819106E+00  6.29118770E+00
  33   33   33     O    8   --   6.10087099E+01  8.36993349E+00 -2.08188263E+00  6.28684486E+00
  34   34   34     O    8   --   5.97733288E+01  8.28582454E+00 -2.08701757E+00  6.28365048E+00
  35   35   35     O    8   --   6.14236554E+01  8.34155748E+00 -2.19169379E+00  6.28640326E+00
  36   36   36     O    8   --   6.07721743E+01  8.28514523E+00 -2.18487332E+00  6.28264371E+00
  37   37   37     Se   34  --   1.35690791E+02  3.21069786E+01  2.94309662E+00  5.51944141E+00
  38   38   38     Se   34  --   1.34984613E+02  3.26050812E+01  2.90203198E+00  5.51318645E+00
  39   39   39     Se   34  --   1.34463947E+02  3.23451994E+01  3.03953867E+00  5.52666280E+00
  40   40   40     Se   34  --   1.37021258E+02  3.19554575E+01  3.01998933E+00  5.52600372E+00
  41   41   41     Se   34  --   1.33806101E+02  3.26382769E+01  2.99735052E+00  5.52446771E+00
  42   42   42     Se   34  --   1.34702907E+02  3.55611534E+01  2.91857410E+00  5.51544577E+00
  43   43   43     Se   34  --   1.37869124E+02  3.22318368E+01  2.95043190E+00  5.52250538E+00
  44   44   44     Se   34  --   1.33918570E+02  3.19800374E+01  2.99612029E+00  5.51811600E+00
  45   45   45     Se   34  --   1.33978123E+02  3.22912812E+01  3.08757310E+00  5.53896268E+00
  46   46   46     Se   34  --   1.35440711E+02  3.23068517E+01  3.09832266E+00  5.54446668E+00
  47   47   47     Se   34  --   1.31570717E+02  3.63442399E+01  2.95664521E+00  5.52232641E+00
  48   48   48     Se   34  --   1.31440331E+02  3.20046595E+01  2.95971099E+00  5.53086963E+00
  49   49   49     Sr   38  --   1.96813818E+02  3.61697851E+01  4.62362755E+00  9.70528865E+00
  50   50   50     Sr   38  --   2.00357241E+02  3.62121082E+01  4.44900672E+00  9.66877013E+00
  51   51   51     Sr   38  --   1.98438497E+02  3.65593380E+01  4.49947770E+00  9.68018109E+00
  52   52   52     Sr   38  --   2.02527852E+02  4.58353676E+01  4.64833871E+00  9.70938459E+00
  53   53   53     Cd   48  --   1.44093115E+02  4.68613629E+01  2.32409024E+00  1.14481052E+01
  54   54   54     Cd   48  --   1.42849081E+02  4.59533504E+01  2.37878391E+00  1.14497513E+01
  55   55   55     Cd   48  --   1.43349494E+02  4.59472275E+01  2.41540667E+00  1.14610235E+01
  56   56   56     Cd   48  --   1.44793514E+02  4.57829218E+01  2.40636168E+00  1.14691682E+01
  57   57   57     Eu   63  --   2.03293342E+02  6.13828509E+01  4.34606536E+00  1.67011962E+01
  58   58   58     Eu   63  --   2.02796746E+02  6.01721289E+01  4.48705087E+00  1.67267257E+01
  59   59   59     Eu   63  --   2.00918002E+02  6.17638383E+01  4.35231133E+00  1.67078533E+01
  60   60   60     Eu   63  --   2.03674977E+02  6.19096104E+01  4.46380677E+00  1.67245997E+01
------------------------------------------------------------------------------------------------
  Sum                            5.98768092E+03  1.27797122E+03  2.14834373E-10  4.43999998E+02
```

critic2 took 23.7 s, reading the grids included, with 16 threads (AMD EPYC).

| Element | Valence | Mean N | Hirshfeld charge (e) | Bader charge (e) |
| --- | --- | --- | --- | --- |
| Sr | 10 | 9.691 | +0.309 | +1.657 |
| Eu | 17 | 16.715 | +0.285 | +1.620 |
| Cd | 12 | 11.457 | +0.543 | +1.399 |
| Se | 6 | 5.525 | +0.475 | +1.956 |
| O | 6 | 6.285 | -0.285 | -1.171 |

The nominal charges are oxidation states that were assumed with the composition, and not calculated, so they need not be this structure's. Against them the mean Bader charges are Sr +1.66 for +2 (83%), Eu +1.62 for +2 (81%), Cd +1.40 for +2 (70%), Se +1.96 for +4 (49%) and O -1.17 for -2 (59%).

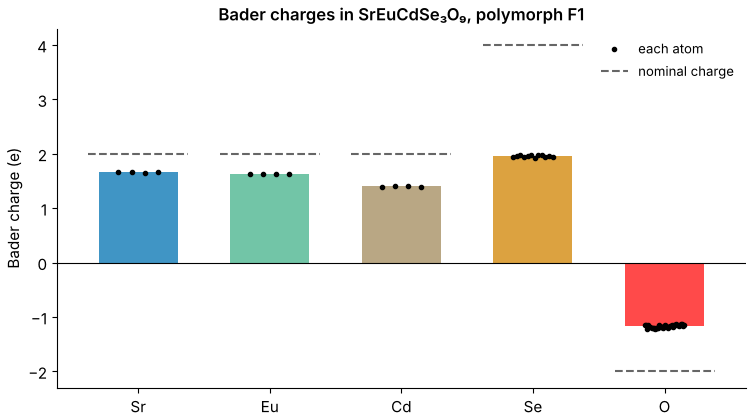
Ordering F1-107 (P1). The Bader charge of each atom (dots) and each element's mean (bars), with the assumed nominal charges (dashed).

Neighbours are pairs with no third atom in the sphere that they span, and within 1.2 times either atom's nearest distance, with each distance scaled by the two covalent radii. A contact with under a fifth of the density of the densest one between the same elements is left out, as is one whose line dips twice. Along each pair's straight line the density of all electrons was interpolated, and its least value found. That lies close to the bond critical point of an unbent bond. It is low where closed shells touch, and higher where electrons are shared. Its place divides the distance into two radii.

| Pair | Distance (Å) | In the cell | Least density (e/Å³) | First radius (Å) | Second radius (Å) |
| --- | --- | --- | --- | --- | --- |
| Se8–O9 | 1.687 | 1 | 1.473 | 0.81 | 0.88 |
| Se4–O6 | 1.692 | 1 | 1.455 | 0.81 | 0.88 |
| Se11–O26 | 1.693 | 1 | 1.454 | 0.81 | 0.88 |
| Se1–O24 | 1.694 | 1 | 1.447 | 0.81 | 0.88 |
| Se3–O17 | 1.694 | 1 | 1.454 | 0.81 | 0.88 |
| Se6–O7 | 1.695 | 1 | 1.451 | 0.81 | 0.88 |
| Se11–O5 | 1.697 | 1 | 1.446 | 0.81 | 0.88 |
| Se1–O1 | 1.698 | 1 | 1.436 | 0.82 | 0.88 |
| Se5–O13 | 1.698 | 1 | 1.442 | 0.82 | 0.88 |
| Se2–O31 | 1.699 | 1 | 1.429 | 0.82 | 0.88 |
| Se9–O12 | 1.699 | 1 | 1.438 | 0.82 | 0.88 |
| Se10–O28 | 1.700 | 1 | 1.432 | 0.82 | 0.88 |
| Se12–O21 | 1.700 | 1 | 1.440 | 0.82 | 0.88 |
| Se12–O30 | 1.701 | 1 | 1.438 | 0.82 | 0.88 |
| Se5–O35 | 1.703 | 1 | 1.435 | 0.82 | 0.89 |
| Se6–O16 | 1.706 | 1 | 1.416 | 0.82 | 0.89 |
| Se10–O19 | 1.706 | 1 | 1.424 | 0.82 | 0.89 |
| Se7–O29 | 1.708 | 1 | 1.410 | 0.82 | 0.89 |
| Se7–O14 | 1.708 | 1 | 1.410 | 0.82 | 0.89 |
| Se5–O36 | 1.709 | 1 | 1.415 | 0.82 | 0.89 |
| Se9–O25 | 1.711 | 1 | 1.408 | 0.82 | 0.89 |
| Se4–O32 | 1.712 | 1 | 1.406 | 0.82 | 0.89 |
| Se8–O18 | 1.712 | 1 | 1.398 | 0.82 | 0.89 |
| Se3–O2 | 1.714 | 1 | 1.398 | 0.82 | 0.89 |
| Se2–O4 | 1.715 | 1 | 1.394 | 0.82 | 0.89 |
| Se4–O33 | 1.718 | 1 | 1.383 | 0.82 | 0.89 |
| Se10–O34 | 1.718 | 1 | 1.391 | 0.82 | 0.89 |
| Se2–O10 | 1.721 | 1 | 1.379 | 0.83 | 0.89 |
| Se7–O15 | 1.726 | 1 | 1.369 | 0.83 | 0.90 |
| Se6–O22 | 1.729 | 1 | 1.358 | 0.83 | 0.90 |
| Se3–O3 | 1.730 | 1 | 1.354 | 0.83 | 0.90 |
| Se9–O11 | 1.732 | 1 | 1.350 | 0.83 | 0.90 |
| Se11–O27 | 1.732 | 1 | 1.353 | 0.83 | 0.90 |
| Se12–O20 | 1.732 | 1 | 1.353 | 0.83 | 0.90 |
| Se8–O8 | 1.736 | 1 | 1.338 | 0.83 | 0.90 |
| Se1–O23 | 1.737 | 1 | 1.336 | 0.83 | 0.90 |
| Cd4–O36 | 2.286 | 1 | 0.380 | 1.19 | 1.10 |
| Cd1–O19 | 2.311 | 1 | 0.360 | 1.20 | 1.11 |
| Cd3–O33 | 2.314 | 1 | 0.358 | 1.20 | 1.11 |
| Cd4–O34 | 2.322 | 1 | 0.341 | 1.21 | 1.11 |
| Cd4–O29 | 2.323 | 1 | 0.331 | 1.21 | 1.12 |
| Cd2–O35 | 2.333 | 1 | 0.337 | 1.21 | 1.12 |
| Cd3–O31 | 2.345 | 1 | 0.306 | 1.22 | 1.13 |
| Cd3–O27 | 2.354 | 1 | 0.318 | 1.22 | 1.13 |
| Cd1–O33 | 2.356 | 1 | 0.308 | 1.23 | 1.13 |
| Cd2–O24 | 2.363 | 1 | 0.293 | 1.23 | 1.13 |
| Cd3–O1 | 2.363 | 1 | 0.306 | 1.23 | 1.13 |
| Cd4–O25 | 2.366 | 1 | 0.320 | 1.23 | 1.14 |
| Cd1–O23 | 2.368 | 1 | 0.311 | 1.23 | 1.14 |
| Cd3–O34 | 2.371 | 1 | 0.311 | 1.23 | 1.14 |
| Cd2–O29 | 2.388 | 1 | 0.303 | 1.24 | 1.15 |
| Cd3–O30 | 2.394 | 1 | 0.299 | 1.24 | 1.15 |
| Cd1–O4 | 2.395 | 1 | 0.299 | 1.25 | 1.15 |
| Cd2–O2 | 2.401 | 1 | 0.297 | 1.22 | 1.18 |
| Cd4–O18 | 2.401 | 1 | 0.281 | 1.25 | 1.15 |
| Cd4–O27 | 2.409 | 1 | 0.287 | 1.25 | 1.16 |
| Cd2–O32 | 2.410 | 1 | 0.278 | 1.25 | 1.16 |
| Cd2–O28 | 2.413 | 1 | 0.271 | 1.25 | 1.16 |
| Cd1–O20 | 2.424 | 1 | 0.276 | 1.26 | 1.16 |
| Cd1–O14 | 2.449 | 1 | 0.251 | 1.27 | 1.18 |
| Cd2–O15 | 2.559 | 1 | 0.210 | 1.31 | 1.25 |
| Eu1–O12 | 2.446 | 1 | 0.284 | 1.32 | 1.13 |
| Eu2–O19 | 2.458 | 1 | 0.286 | 1.33 | 1.13 |
| Eu3–O21 | 2.463 | 1 | 0.274 | 1.33 | 1.13 |
| Eu4–O36 | 2.483 | 1 | 0.270 | 1.34 | 1.14 |
| Eu4–O5 | 2.490 | 1 | 0.282 | 1.32 | 1.17 |
| Eu1–O16 | 2.492 | 1 | 0.268 | 1.32 | 1.17 |
| Eu4–O8 | 2.494 | 1 | 0.274 | 1.32 | 1.17 |
| Eu1–O20 | 2.502 | 1 | 0.267 | 1.33 | 1.18 |
| Eu3–O11 | 2.509 | 1 | 0.263 | 1.33 | 1.18 |
| Eu3–O7 | 2.510 | 1 | 0.270 | 1.33 | 1.18 |
| Eu2–O21 | 2.511 | 1 | 0.270 | 1.33 | 1.18 |
| Eu2–O22 | 2.514 | 1 | 0.264 | 1.33 | 1.18 |
| Eu1–O26 | 2.529 | 1 | 0.255 | 1.34 | 1.19 |
| Eu3–O8 | 2.532 | 1 | 0.254 | 1.34 | 1.19 |
| Eu3–O2 | 2.540 | 1 | 0.242 | 1.35 | 1.19 |
| Eu1–O17 | 2.541 | 1 | 0.253 | 1.35 | 1.19 |
| Eu2–O15 | 2.548 | 1 | 0.241 | 1.35 | 1.20 |
| Eu4–O11 | 2.550 | 1 | 0.243 | 1.35 | 1.20 |
| Eu4–O4 | 2.564 | 1 | 0.230 | 1.36 | 1.21 |
| Eu2–O18 | 2.567 | 1 | 0.238 | 1.36 | 1.21 |
| Eu3–O28 | 2.571 | 1 | 0.234 | 1.36 | 1.21 |
| Eu2–O25 | 2.576 | 1 | 0.222 | 1.37 | 1.21 |
| Eu1–O23 | 2.594 | 1 | 0.220 | 1.37 | 1.22 |
| Eu4–O14 | 2.631 | 1 | 0.203 | 1.39 | 1.24 |
| Eu3–O22 | 2.638 | 1 | 0.203 | 1.40 | 1.24 |
| Eu1–O3 | 2.651 | 1 | 0.199 | 1.41 | 1.25 |
| Eu2–O20 | 2.663 | 1 | 0.193 | 1.41 | 1.25 |
| Eu4–O27 | 2.704 | 1 | 0.176 | 1.43 | 1.27 |
| Sr4–O9 | 2.444 | 1 | 0.252 | 1.30 | 1.15 |
| Sr3–O5 | 2.460 | 1 | 0.245 | 1.30 | 1.16 |
| Sr1–O17 | 2.462 | 1 | 0.241 | 1.30 | 1.16 |
| Sr2–O7 | 2.464 | 1 | 0.241 | 1.31 | 1.16 |
| Sr1–O6 | 2.496 | 1 | 0.234 | 1.30 | 1.20 |
| Sr4–O26 | 2.496 | 1 | 0.234 | 1.30 | 1.20 |
| Sr4–O35 | 2.510 | 1 | 0.228 | 1.31 | 1.20 |
| Sr1–O24 | 2.516 | 1 | 0.236 | 1.31 | 1.21 |
| Sr2–O13 | 2.525 | 1 | 0.217 | 1.31 | 1.21 |
| Sr3–O3 | 2.526 | 1 | 0.228 | 1.31 | 1.21 |
| Sr2–O9 | 2.531 | 1 | 0.228 | 1.32 | 1.21 |
| Sr4–O32 | 2.532 | 1 | 0.225 | 1.32 | 1.22 |
| Sr3–O12 | 2.533 | 1 | 0.228 | 1.32 | 1.22 |
| Sr1–O22 | 2.534 | 1 | 0.221 | 1.32 | 1.22 |
| Sr2–O3 | 2.546 | 1 | 0.213 | 1.32 | 1.22 |
| Sr1–O13 | 2.555 | 1 | 0.214 | 1.33 | 1.23 |
| Sr2–O6 | 2.556 | 1 | 0.212 | 1.33 | 1.23 |
| Sr2–O10 | 2.566 | 1 | 0.206 | 1.33 | 1.23 |
| Sr4–O31 | 2.571 | 1 | 0.208 | 1.34 | 1.23 |
| Sr3–O1 | 2.577 | 1 | 0.205 | 1.34 | 1.24 |
| Sr1–O15 | 2.578 | 1 | 0.201 | 1.34 | 1.24 |
| Sr3–O30 | 2.579 | 1 | 0.193 | 1.34 | 1.24 |
| Sr3–O10 | 2.580 | 1 | 0.197 | 1.34 | 1.24 |
| Sr4–O16 | 2.601 | 1 | 0.195 | 1.35 | 1.25 |
| Sr4–O10 | 2.641 | 1 | 0.180 | 1.37 | 1.27 |
| Sr2–O8 | 2.670 | 1 | 0.169 | 1.39 | 1.28 |
| Sr3–O11 | 2.676 | 1 | 0.167 | 1.39 | 1.28 |
| Sr1–O23 | 2.681 | 1 | 0.165 | 1.39 | 1.29 |
| Eu4–Se12 | 3.209 | 1 | 0.121 | 1.54 | 1.67 |
| Eu2–Se11 | 3.260 | 1 | 0.108 | 1.56 | 1.70 |
| Eu3–Se5 | 3.278 | 1 | 0.105 | 1.57 | 1.70 |
| Eu1–Se4 | 3.456 | 1 | 0.073 | 1.62 | 1.83 |
| Cd1–Se9 | 3.303 | 1 | 0.089 | 1.55 | 1.75 |
| Cd4–Se6 | 3.394 | 1 | 0.074 | 1.60 | 1.80 |
| Cd2–Se8 | 3.417 | 1 | 0.070 | 1.61 | 1.81 |
| Cd3–Se3 | 3.435 | 1 | 0.068 | 1.61 | 1.82 |
| Sr3–Se10 | 3.373 | 1 | 0.075 | 1.55 | 1.82 |
| Sr1–Se2 | 3.447 | 1 | 0.063 | 1.59 | 1.86 |
| Sr2–Se7 | 3.490 | 1 | 0.059 | 1.61 | 1.88 |
| Sr4–Se1 | 3.497 | 1 | 0.058 | 1.61 | 1.89 |

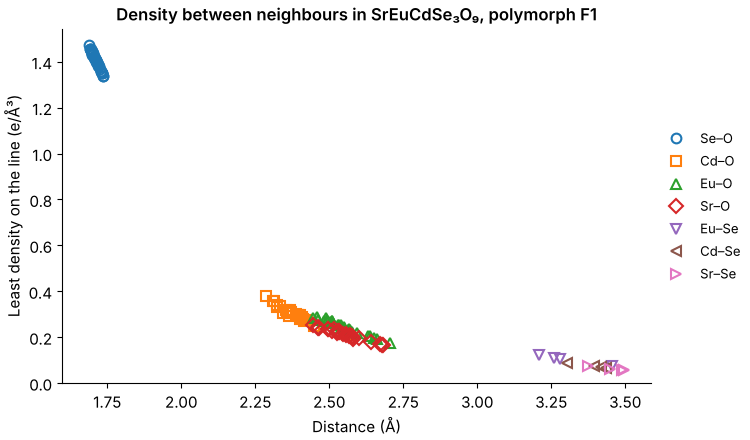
Ordering F1-107 (P1). The least electron density on the straight line between each pair of neighbours, against their distance.

This is the density in e/Å³ along the densest contact of each pair of elements, against the share of the way from the first atom to the second.

| Share | Se–O, 1.69 Å | Cd–O, 2.29 Å | Eu–O, 2.46 Å | Sr–O, 2.44 Å | Eu–Se, 3.21 Å | Cd–Se, 3.30 Å | Sr–Se, 3.37 Å |
| --- | --- | --- | --- | --- | --- | --- | --- |
| 0.15 | 77.9 | 23.2 | 39.9 | 18.8 | 12.2 | 12.1 | 4.85 |
| 0.20 | 33.9 | 14.9 | 11.2 | 5.36 | 4.22 | 4.3 | 2.45 |
| 0.25 | 13 | 7.76 | 4.84 | 3.06 | 2.02 | 1.45 | 1.22 |
| 0.30 | 5.24 | 3.62 | 2.7 | 1.93 | 0.929 | 0.538 | 0.539 |
| 0.35 | 2.6 | 1.69 | 1.51 | 1.13 | 0.422 | 0.232 | 0.232 |
| 0.40 | 1.75 | 0.851 | 0.831 | 0.643 | 0.204 | 0.123 | 0.112 |
| 0.45 | 1.5 | 0.502 | 0.476 | 0.378 | 0.129 | 0.0903 | 0.0763 |
| 0.50 | 1.49 | 0.386 | 0.316 | 0.266 | 0.126 | 0.0966 | 0.0847 |
| 0.55 | 1.63 | 0.402 | 0.289 | 0.262 | 0.173 | 0.137 | 0.127 |
| 0.60 | 1.92 | 0.53 | 0.369 | 0.351 | 0.273 | 0.224 | 0.212 |
| 0.65 | 2.38 | 0.805 | 0.576 | 0.562 | 0.447 | 0.381 | 0.364 |
| 0.70 | 3.06 | 1.32 | 0.994 | 0.979 | 0.728 | 0.645 | 0.618 |
| 0.75 | 3.99 | 2.2 | 1.77 | 1.74 | 1.15 | 1.06 | 1.01 |
| 0.80 | 5.12 | 3.65 | 3.12 | 3.06 | 2.04 | 1.86 | 1.75 |
| 0.85 | 6.95 | 5.69 | 5.17 | 5.05 | 6.81 | 5.92 | 5.35 |

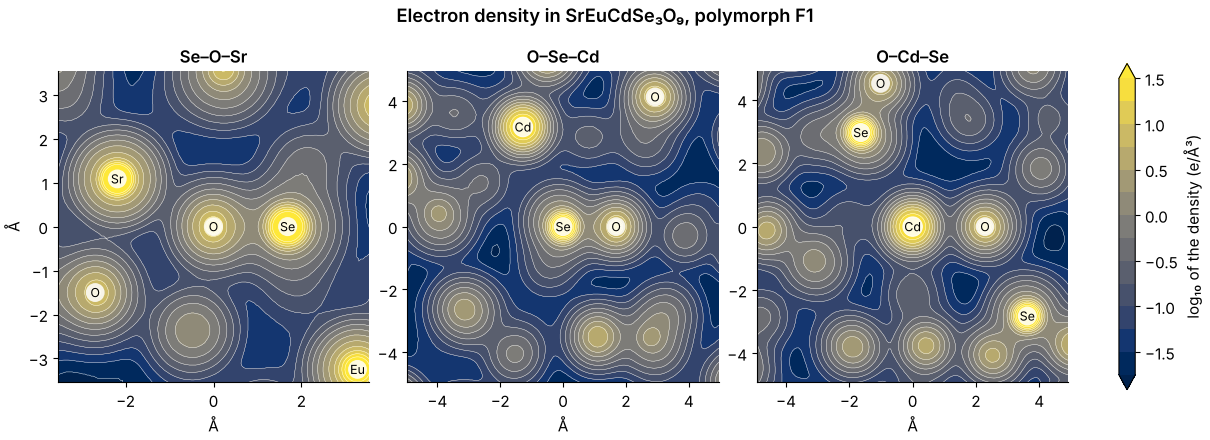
Ordering F1-107 (P1). The density of all electrons in planes through Se–O–Sr, O–Se–Cd and O–Cd–Se, with contours a quarter of a decade apart. Atoms within 0.35 Å of a plane are labelled.

The electron localisation function, ELF, is near 1 where electrons pair, 0.5 in a uniform gas, and near 0 between closed shells. It was found from the smooth valence orbitals, as the mean of the two spins', on a grid of 60×60×70 points, so it is only qualitative near a nucleus, and means nothing inside the cores. These are its values along the same lines.

| Share | Se–O | Cd–O | Eu–O | Sr–O | Eu–Se | Cd–Se | Sr–Se |
| --- | --- | --- | --- | --- | --- | --- | --- |
| 0.25 | 0.61 | 0.07 | 0.78 | 0.88 | 0.76 | 0.23 | 0.87 |
| 0.30 | 0.66 | 0.14 | 0.77 | 0.87 | 0.68 | 0.23 | 0.76 |
| 0.35 | 0.71 | 0.20 | 0.71 | 0.82 | 0.46 | 0.14 | 0.40 |
| 0.40 | 0.74 | 0.20 | 0.56 | 0.61 | 0.16 | 0.07 | 0.08 |
| 0.45 | 0.75 | 0.14 | 0.28 | 0.25 | 0.05 | 0.05 | 0.03 |
| 0.50 | 0.76 | 0.11 | 0.10 | 0.08 | 0.10 | 0.11 | 0.10 |
| 0.55 | 0.77 | 0.21 | 0.10 | 0.09 | 0.50 | 0.46 | 0.55 |
| 0.60 | 0.78 | 0.48 | 0.28 | 0.29 | 0.88 | 0.84 | 0.90 |
| 0.65 | 0.78 | 0.73 | 0.61 | 0.61 | 0.97 | 0.96 | 0.97 |
| 0.70 | 0.74 | 0.84 | 0.81 | 0.79 | 0.98 | 0.98 | 0.98 |
| 0.75 | 0.67 | 0.85 | 0.85 | 0.83 | 0.98 | 0.98 | 0.98 |

| Pair | Mean ELF where the density is least |
| --- | --- |
| Se–O | 0.75 |
| Cd–O | 0.10 |
| Eu–O | 0.07 |
| Sr–O | 0.07 |
| Eu–Se | 0.05 |
| Cd–Se | 0.05 |
| Sr–Se | 0.03 |

Its maxima above 0.6 that lie over 0.45 Å from every nucleus mark bonding pairs, lone pairs, or the closed outer shell of an anion or a cation. One this close to a heavy atom can lie inside its core. In a void with almost no density the function is unreliable. Those over 0.5 Å beyond the nearest atom's covalent radius aren't listed. This is the highest beside each site.

| Nearest site | ELF | Fractional position | Distance (Å) | Next nearest | Its distance (Å) |
| --- | --- | --- | --- | --- | --- |
| Se1 | 0.98 | 0.483 0.983 0.829 | 0.89 | O1 | 2.14 |
| Se10 | 0.98 | 0.617 0.117 0.486 | 0.92 | O28 | 2.23 |
| Se6 | 0.98 | 0.283 0.783 0.143 | 0.80 | O16 | 2.16 |
| Se11 | 0.98 | 0.383 0.883 0.514 | 0.81 | O26 | 2.13 |
| Se2 | 0.98 | 0.950 0.433 0.814 | 0.78 | O10 | 2.15 |
| Se5 | 0.98 | 0.800 0.300 0.186 | 0.84 | O36 | 2.18 |
| Se3 | 0.98 | 0.717 0.217 0.843 | 0.83 | O3 | 2.17 |
| Se4 | 0.98 | 0.183 0.700 0.814 | 0.81 | O6 | 2.11 |
| Se8 | 0.98 | 0.517 0.033 0.157 | 0.79 | O9 | 2.14 |
| Se7 | 0.98 | 0.050 0.567 0.186 | 0.88 | O14 | 2.15 |
| Se9 | 0.98 | 0.133 0.650 0.514 | 0.85 | O12 | 2.20 |
| Se12 | 0.98 | 0.867 0.367 0.486 | 0.81 | O21 | 2.19 |
| Sr3 | 0.90 | 0.433 0.217 0.686 | 0.72 | O1 | 2.16 |
| Sr4 | 0.90 | 0.200 0.983 0.957 | 0.70 | O16 | 2.16 |
| Sr2 | 0.89 | 0.317 0.350 0.029 | 0.73 | O7 | 2.24 |
| Sr1 | 0.89 | 0.683 0.667 0.971 | 0.72 | O24 | 2.26 |
| O29 | 0.88 | 0.067 0.800 0.186 | 0.61 | Se7 | 1.95 |
| O33 | 0.88 | 0.033 0.767 0.657 | 0.57 | Se4 | 1.96 |
| O32 | 0.88 | 0.050 0.933 0.900 | 0.60 | Sr4 | 1.94 |
| O19 | 0.88 | 0.600 0.883 0.471 | 0.63 | Se10 | 2.02 |
| O15 | 0.88 | 0.783 0.683 0.157 | 0.59 | Se7 | 2.00 |
| O23 | 0.88 | 0.617 0.750 0.757 | 0.60 | Se1 | 1.91 |
| O36 | 0.88 | 0.967 0.250 0.329 | 0.61 | Se5 | 1.96 |
| O14 | 0.88 | 0.017 0.533 0.386 | 0.58 | Se7 | 1.93 |
| O6 | 0.88 | 0.950 0.650 0.929 | 0.62 | Sr1 | 1.95 |
| O26 | 0.88 | 0.267 0.950 0.743 | 0.61 | Sr4 | 1.94 |
| O18 | 0.88 | 0.400 0.900 0.286 | 0.62 | Eu2 | 1.97 |
| O28 | 0.88 | 0.650 0.150 0.271 | 0.60 | Eu3 | 1.98 |
| O30 | 0.88 | 0.633 0.317 0.614 | 0.58 | Se12 | 2.00 |
| O1 | 0.88 | 0.600 0.100 0.714 | 0.62 | Se1 | 1.91 |
| O27 | 0.88 | 0.117 0.100 0.514 | 0.62 | Se11 | 1.92 |
| O11 | 0.88 | 0.267 0.417 0.414 | 0.63 | Eu4 | 1.99 |
| O21 | 0.88 | 0.700 0.400 0.343 | 0.59 | Se12 | 1.97 |
| O8 | 0.88 | 0.383 0.267 0.243 | 0.60 | Eu3 | 1.95 |
| O9 | 0.88 | 0.367 0.050 0.014 | 0.59 | Se8 | 1.91 |
| O10 | 0.88 | 0.200 0.317 0.857 | 0.58 | Sr2 | 1.99 |
| O22 | 0.88 | 0.533 0.667 0.200 | 0.61 | Eu2 | 1.93 |
| O12 | 0.88 | 0.300 0.600 0.657 | 0.59 | Se9 | 1.96 |
| O13 | 0.88 | 0.917 0.433 0.057 | 0.63 | Sr1 | 1.93 |
| O17 | 0.88 | 0.750 0.433 0.900 | 0.63 | Se3 | 2.04 |
| O34 | 0.88 | 0.900 0.900 0.486 | 0.63 | Se10 | 1.97 |
| O35 | 0.88 | 0.017 0.100 0.043 | 0.58 | Sr4 | 1.96 |
| O24 | 0.88 | 0.633 0.917 0.000 | 0.61 | Se1 | 1.99 |
| O31 | 0.88 | 0.933 0.217 0.786 | 0.59 | Se2 | 1.92 |
| O16 | 0.88 | 0.433 0.700 0.929 | 0.61 | Se6 | 1.96 |
| O3 | 0.88 | 0.467 0.317 0.814 | 0.64 | Sr3 | 1.97 |
| O2 | 0.88 | 0.617 0.267 0.086 | 0.61 | Eu3 | 1.99 |
| O25 | 0.88 | 0.367 0.700 0.400 | 0.61 | Se9 | 1.96 |
| O7 | 0.88 | 0.267 0.567 0.086 | 0.57 | Se6 | 1.96 |
| O5 | 0.88 | 0.417 0.100 0.543 | 0.65 | Se11 | 1.98 |
| O4 | 0.88 | 0.083 0.400 0.586 | 0.57 | Se2 | 2.02 |
| O20 | 0.87 | 0.633 0.617 0.529 | 0.63 | Se12 | 1.98 |
| Eu3 | 0.80 | 0.483 0.367 0.200 | 0.64 | O7 | 2.08 |
| Eu2 | 0.80 | 0.550 0.667 0.343 | 0.68 | O21 | 2.04 |
| Eu4 | 0.80 | 0.183 0.300 0.457 | 0.64 | O5 | 2.06 |
| Eu1 | 0.80 | 0.533 0.633 0.800 | 0.72 | O23 | 2.10 |

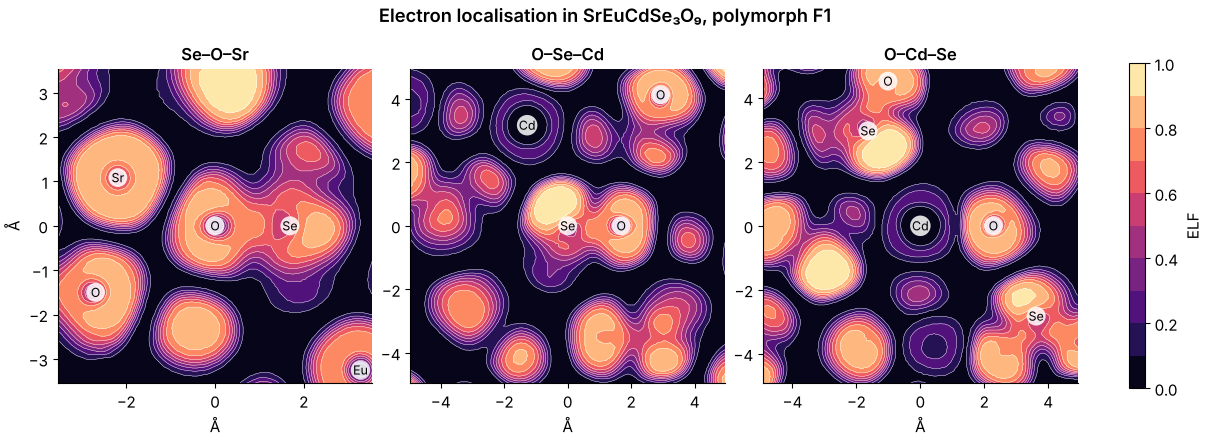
Ordering F1-107 (P1). The electron localisation function of the valence electrons in planes through Se–O–Sr, O–Se–Cd and O–Cd–Se. Atoms within 0.35 Å of a plane are labelled, and values inside their cores mean nothing. Any specks or ragged edges where the density is low are numerical noise.

VASP averages an electron's electrostatic energy in the smooth density over a small sphere round each nucleus. Between atoms of one element, a lower energy tends to bind the core electrons more tightly. It isn't a core level, which also feels exchange and correlation, and the true shape of the atom's own shells inside its sphere. So calculated core levels can split by more or less. These are VASP's values in eV, with the atoms in order of atomic number.

```
 average (electrostatic) potential at core
       1-120.0769       2-119.9563       3-119.8453       4-120.1360       5-119.8738
       6-119.9707       7-119.7938       8-119.8145       9-119.7637      10-119.9452
      11-119.8586      12-119.8347      13-119.9058      14-120.0877      15-120.0299
      16-119.8772      17-119.7533      18-119.9349      19-120.0303      20-120.0740
      21-119.9581      22-119.8419      23-120.0373      24-119.8623      25-120.0469
      26-119.9902      27-120.0990      28-120.0259      29-120.0841      30-120.1635
      31-119.8819      32-119.9849      33-120.0776      34-120.1614      35-119.9698
      36-120.0041      37 -61.0575      38 -61.0672      39 -60.9288      40 -61.0435
      41 -61.0222      42 -60.9575      43 -61.1072      44 -60.9210      45 -60.9779
      46 -61.0817      47 -61.0809      48 -61.1714      49 -59.8354      50 -59.9155
      51 -60.0332      52 -59.8479      53 -72.2670      54 -72.1324      55 -72.1917
      56 -72.1143      57 -88.8335      58 -88.8832      59 -88.8085      60 -88.9234
```

| Site | Energy at the core (eV) | Below the element's mean (eV) | Madelung potential of the Bader charges (V) | Of the nominal charges (V) |
| --- | --- | --- | --- | --- |
| Sr1 | -59.835 | -0.07 | -15.65 | -21.33 |
| Sr2 | -59.916 | +0.01 | -15.71 | -21.62 |
| Sr3 | -60.033 | +0.13 | -15.30 | -20.90 |
| Sr4 | -59.848 | -0.06 | -15.62 | -21.22 |
| Eu1 | -88.834 | -0.03 | -15.48 | -21.56 |
| Eu2 | -88.883 | +0.02 | -15.14 | -20.80 |
| Eu3 | -88.808 | -0.05 | -15.31 | -21.27 |
| Eu4 | -88.923 | +0.06 | -15.09 | -20.75 |
| Cd1 | -72.267 | +0.09 | -15.15 | -22.83 |
| Cd2 | -72.132 | -0.04 | -15.58 | -23.37 |
| Cd3 | -72.192 | +0.02 | -15.47 | -23.21 |
| Cd4 | -72.114 | -0.06 | -15.42 | -23.26 |
| Se1 | -61.057 | +0.02 | -22.05 | -42.39 |
| Se2 | -61.067 | +0.03 | -22.05 | -42.13 |
| Se3 | -60.929 | -0.11 | -22.63 | -42.54 |
| Se4 | -61.044 | +0.01 | -22.10 | -42.27 |
| Se5 | -61.022 | -0.01 | -22.26 | -42.48 |
| Se6 | -60.958 | -0.08 | -22.51 | -42.48 |
| Se7 | -61.107 | +0.07 | -21.68 | -41.90 |
| Se8 | -60.921 | -0.11 | -22.62 | -42.81 |
| Se9 | -60.978 | -0.06 | -22.41 | -42.36 |
| Se10 | -61.082 | +0.05 | -22.00 | -42.32 |
| Se11 | -61.081 | +0.05 | -22.22 | -42.47 |
| Se12 | -61.171 | +0.14 | -21.64 | -41.80 |
| O1 | -120.077 | +0.11 | +13.47 | +24.81 |
| O2 | -119.956 | -0.01 | +13.30 | +24.10 |
| O3 | -119.845 | -0.12 | +13.67 | +22.25 |
| O4 | -120.136 | +0.17 | +13.57 | +24.85 |
| O5 | -119.874 | -0.09 | +13.75 | +23.74 |
| O6 | -119.971 | +0.01 | +14.01 | +24.61 |
| O7 | -119.794 | -0.17 | +13.77 | +23.77 |
| O8 | -119.814 | -0.15 | +13.33 | +21.87 |
| O9 | -119.764 | -0.20 | +13.71 | +23.65 |
| O10 | -119.945 | -0.02 | +13.69 | +22.46 |
| O11 | -119.859 | -0.11 | +13.41 | +22.12 |
| O12 | -119.835 | -0.13 | +13.84 | +23.89 |
| O13 | -119.906 | -0.06 | +14.04 | +24.17 |
| O14 | -120.088 | +0.12 | +13.39 | +24.74 |
| O15 | -120.030 | +0.06 | +13.12 | +22.67 |
| O16 | -119.877 | -0.09 | +13.99 | +24.15 |
| O17 | -119.753 | -0.21 | +13.85 | +23.99 |
| O18 | -119.935 | -0.03 | +13.50 | +24.48 |
| O19 | -120.030 | +0.06 | +13.01 | +23.76 |
| O20 | -120.074 | +0.11 | +13.06 | +22.49 |
| O21 | -119.958 | -0.01 | +13.81 | +24.13 |
| O22 | -119.842 | -0.12 | +13.63 | +22.43 |
| O23 | -120.037 | +0.07 | +12.89 | +22.35 |
| O24 | -119.862 | -0.10 | +12.95 | +23.73 |
| O25 | -120.047 | +0.08 | +13.36 | +24.50 |
| O26 | -119.990 | +0.02 | +14.09 | +24.74 |
| O27 | -120.099 | +0.13 | +12.47 | +22.33 |
| O28 | -120.026 | +0.06 | +13.30 | +24.58 |
| O29 | -120.084 | +0.12 | +12.49 | +23.93 |
| O30 | -120.163 | +0.20 | +13.47 | +24.57 |
| O31 | -119.882 | -0.08 | +13.20 | +23.97 |
| O32 | -119.985 | +0.02 | +12.55 | +22.52 |
| O33 | -120.078 | +0.11 | +12.53 | +23.82 |
| O34 | -120.161 | +0.20 | +12.15 | +22.59 |
| O35 | -119.970 | 0.00 | +12.64 | +22.44 |
| O36 | -120.004 | +0.04 | +13.17 | +23.78 |

The Madelung potentials are Ewald sums over point charges at the other nuclei. A higher one binds electrons more tightly, but it leaves out the atom's own charge and the shapes of its neighbours, so it need not follow small shifts. Their energy, E = ½ Σ qV, is -11.43 eV per atom with the Bader charges and -35.45 with the nominal ones.

### Means over the orderings

The weights are scaled to add to one: 0.815 and 0.185. The spread is the weighted standard deviation.

| Element | Bader charge (e) | Spread between orderings (e) | Volume (Å³) |
| --- | --- | --- | --- |
| Sr | +1.657 | 0.000 | 16.40 |
| Eu | +1.622 | 0.000 | 17.66 |
| Cd | +1.401 | 0.001 | 14.66 |
| Se | +1.955 | 0.000 | 14.47 |
| O | -1.172 | 0.000 | 14.40 |

| Pair | Distance (Å) | Least density (e/Å³) | Orderings that have it |
| --- | --- | --- | --- |
| Se–O | 1.710 | 1.408 | F1-1 (P1) and F1-107 (P1) |
| Cd–O | 2.376 | 0.307 | F1-1 (P1) and F1-107 (P1) |
| Eu–O | 2.540 | 0.248 | F1-1 (P1) and F1-107 (P1) |
| Sr–O | 2.560 | 0.209 | F1-1 (P1) and F1-107 (P1) |
| Eu–Se | 3.340 | 0.093 | F1-1 (P1) and F1-107 (P1) |
| Sr–Se | 3.385 | 0.075 | F1-1 (P1) and F1-107 (P1) |
| Cd–Se | 3.439 | 0.069 | F1-1 (P1) and F1-107 (P1) |

## Elastic constants of SrEuCdSe3O9, polymorph F1

The elastic tensor says how hard the crystal is to deform in each way, and so whether it is mechanically stable, how stiff a polycrystal or a film of it would be, and how fast sound travels in it. It is found here by straining the cell a little, relaxing the atoms and reading the stress.

This polymorph has several orderings, and the values are for one of them: F1-1, 60 atoms in P1, standing for 74% of the weight at 300 K.

### The set-up

The calculations are in VASP, with the projector augmented-wave method, plane waves up to 600 eV and r²SCAN+rVV10 with a Hubbard U of 5.8 eV on Eu's f shell (fitted to HSE06's gap). The cell has 60 atoms, and its k-mesh is 3×2×2, centred on Γ. There is no spin–orbit coupling. Every distorted cell keeps that mesh and the same Fourier grids, of which the finer is 144×144×160, so that the errors of the grids cancel between cells. VASP calculates one fixed geometry at a time, which is called a point, and a quasi-Newton optimiser outside it moves the atoms between points, with a first guess at the curvatures that it corrects as it goes. The U comes from a separate calculation on this compound, and is held fixed as the cell is strained. No error bar here covers its uncertainty. The spins are in the lowest collinear order that fits this cell. A larger cell may hold a lower one. The cell's moment is 28.00 μB, and the moments within the atoms' spheres are 6.80, 6.80, 6.80, 6.79 μB on Eu.

The U and these settings move the minimum a little, so the cell was relaxed again, from where an earlier relaxation had ended, and then the atoms alone. The points' volumes were 887.05, 901.54, 896.59, 894.34, 895.70, 895.70, 880.04, 895.93, 895.63, 895.63, 895.63, 895.63, 895.63, 895.63, 895.63, 895.63, 895.63, 895.63 and 895.63 Å³. A soft crystal's stress depends strongly on where its atoms sit, so the limit on forces is 3 meV/Å, or 6 after eight points. VASP's input for the last of these points was:

```
ENCUT = 600
PREC = Normal
LASPH = True
GGA_COMPAT = False
LMAXMIX = 6
LREAL = False
ISIF = 2
ALGO = Normal
EDIFF = 3e-06
NELM = 100
NELMIN = 14
NBANDS = 301
ISMEAR = 0
SIGMA = 0.03
NGXF = 144
NGYF = 144
NGZF = 160
NGX = 60
NGY = 60
NGZ = 72
AMIX = 0.2
AMIX_MAG = 0.6
BMIX_MAG = 0.3
AMIN = 0.03
ISPIN = 2
MAGMOM = 0.0 0.0 0.0 0.0 0.0 0.0 0.0 0.0 0.0 0.0 0.0 0.0 0.0 0.0 0.0 0.0 0.0 0.0 0.0 0.0 0.0 0.0 0.0 0.0 0.0 0.0 0.0 0.0 0.0 0.0 0.0 0.0 0.0 0.0 0.0 0.0 0.0 0.0 0.0 0.0 0.0 0.0 0.0 0.0 0.0 0.0 0.0 0.0 0.0 0.0 0.0 0.0 0.0 0.0 0.0 0.0 6.426 6.427 6.426 6.411
LDAU = True
LDAUTYPE = 2
LDAUL = -1 -1 -1 -1 3
LDAUU = 0.0 0.0 0.0 0.0 5.8
LDAUJ = 0 0 0 0 0
METAGGA = R2SCAN
LUSE_VDW = True
IVDW_NL = 2
BPARAM = 11.95
CPARAM = 0.0093
```

The run was last resumed at point 6, which starts the electrons afresh. There they settled in these cycles, whose columns are the step, the energy in eV, its change, the change of the band energy, the number of evaluations, and the residuals of the orbitals and of the density:

```
DAV:   1     0.678415168267E+04    0.67842E+04   -0.21318E+05  9728   0.186E+03
DAV:   2     0.542292781248E+03   -0.62419E+04   -0.56613E+04 13320   0.823E+02
DAV:   3    -0.811374082582E+03   -0.13537E+04   -0.12787E+04 15200   0.329E+02
DAV:   4    -0.952236285053E+03   -0.14086E+03   -0.13712E+03 15736   0.115E+02
DAV:   5    -0.962691445825E+03   -0.10455E+02   -0.10286E+02 16648   0.319E+01
DAV:   6    -0.963497520642E+03   -0.80607E+00   -0.79914E+00 16760   0.885E+00    0.869E+01
DAV:   7    -0.803484992976E+03    0.16001E+03   -0.49102E+01 14600   0.288E+01    0.568E+01
DAV:   8    -0.790889145010E+03    0.12596E+02   -0.11983E+02 15264   0.346E+01    0.477E+01
DAV:   9    -0.793168904664E+03   -0.22798E+01   -0.15471E+01 15872   0.114E+01    0.414E+01
DAV:  10    -0.792853760432E+03    0.31514E+00   -0.21087E+00 15944   0.698E+00    0.355E+01
DAV:  11    -0.793585683256E+03   -0.73192E+00   -0.66175E+00 15496   0.130E+01    0.268E+01
DAV:  12    -0.793103285988E+03    0.48240E+00   -0.20525E+00 14912   0.699E+00    0.903E+00
DAV:  13    -0.793109407017E+03   -0.61210E-02   -0.59047E-01 17504   0.226E+00    0.546E+00
DAV:  14    -0.793113106537E+03   -0.36995E-02   -0.21579E-01 17840   0.163E+00    0.318E+00
DAV:  15    -0.793133026679E+03   -0.19920E-01   -0.11359E-01 17592   0.122E+00    0.144E+00
DAV:  16    -0.793140260818E+03   -0.72341E-02   -0.52366E-02 19104   0.607E-01    0.154E+00
DAV:  17    -0.793143630237E+03   -0.33694E-02   -0.27809E-02 18664   0.445E-01    0.868E-01
DAV:  18    -0.793145308815E+03   -0.16786E-02   -0.16227E-02 19200   0.285E-01    0.518E-01
DAV:  19    -0.793146192624E+03   -0.88381E-03   -0.95573E-03 18768   0.223E-01    0.208E-01
DAV:  20    -0.793146789317E+03   -0.59669E-03   -0.58292E-03 19208   0.166E-01    0.158E-01
DAV:  21    -0.793147156130E+03   -0.36681E-03   -0.36523E-03 18960   0.133E-01    0.886E-02
DAV:  22    -0.793147339591E+03   -0.18346E-03   -0.23410E-03 18400   0.107E-01    0.615E-02
DAV:  23    -0.793147473575E+03   -0.13398E-03   -0.14328E-03 18560   0.734E-02    0.519E-02
DAV:  24    -0.793147560162E+03   -0.86587E-04   -0.89246E-04 16456   0.507E-02    0.379E-02
DAV:  25    -0.793147610386E+03   -0.50224E-04   -0.55309E-04 13632   0.410E-02    0.237E-02
DAV:  26    -0.793147643331E+03   -0.32945E-04   -0.35702E-04 12264   0.308E-02    0.124E-02
DAV:  27    -0.793147666454E+03   -0.23123E-04   -0.22936E-04 11392   0.240E-02    0.810E-03
DAV:  28    -0.793147680141E+03   -0.13687E-04   -0.14730E-04 10016   0.195E-02    0.920E-03
DAV:  29    -0.793147688693E+03   -0.85526E-05   -0.91262E-05  8768   0.147E-02    0.508E-03
DAV:  30    -0.793147693911E+03   -0.52176E-05   -0.58800E-05  7912   0.126E-02    0.327E-03
DAV:  31    -0.793147697414E+03   -0.35031E-05   -0.37217E-05  7344   0.968E-03    0.383E-03
DAV:  32    -0.793147699382E+03   -0.19686E-05   -0.23994E-05  6904   0.876E-03
```

For each point the next listing has VASP's last cycle, its energy in eV and its stress, and then the largest force. The stress is in kbar, in the order xx, yy, zz, xy, yz, zx, and is positive in compression. Below, stresses are multiplied by −0.1, to be in GPa and positive in tension, and are put in the order xx, yy, zz, yz, xz, xy.

```
point 1
DAV:  32    -0.793063161389E+03   -0.15839E-05   -0.19491E-05  6912   0.838E-03
   1 F= -.79306316E+03 E0= -.79306316E+03  d E =-.386500E-34  mag=    28.0000
  in kB       0.37307    -0.00967     0.10562     0.20587     0.51617     0.46240
  largest force 430.9 meV/Å
point 2
DAV:  19    -0.793070002565E+03   -0.27711E-05   -0.16392E-05  7392   0.990E-03
   1 F= -.79307000E+03 E0= -.79307000E+03  d E =-.955812E-19  mag=    28.0000
  in kB      -8.40788    -8.99629    -9.23584    -0.16825     0.89170     0.15235
  largest force 420.5 meV/Å
point 3
DAV:  20    -0.793135147807E+03   -0.19579E-05   -0.24301E-05  7720   0.102E-02
   1 F= -.79313515E+03 E0= -.79313515E+03  d E =-.117831E-12  mag=    28.0000
  in kB      -4.32674    -4.33265    -4.55016    -0.09286    -0.16084    -0.04587
  largest force 90.2 meV/Å
point 4
DAV:  18    -0.793141483480E+03   -0.28824E-05   -0.29188E-05  8136   0.110E-02
   1 F= -.79314148E+03 E0= -.79314148E+03  d E =-.756758E-42  mag=    28.0000
  in kB      -1.35223    -1.09652    -1.34330     0.00652    -0.15511    -0.18520
  largest force 93.8 meV/Å
point 5
DAV:  15    -0.793147700594E+03   -0.18626E-05   -0.17161E-05  7640   0.103E-02
   1 F= -.79314770E+03 E0= -.79314770E+03  d E =-.150859E-36  mag=    28.0000
  in kB      -2.69947    -2.69515    -2.37855    -0.03003     0.13507     0.06721
  largest force 34.5 meV/Å
point 6
DAV:  32    -0.793147699382E+03   -0.19686E-05   -0.23994E-05  6904   0.876E-03
   1 F= -.79314770E+03 E0= -.79314770E+03  d E =-.172673E-15  mag=    28.0000
  in kB      -2.72761    -2.72676    -2.40413    -0.02807     0.13356     0.06735
  largest force 36.0 meV/Å
point 7
DAV:  18    -0.793096300029E+03   -0.25884E-05   -0.21258E-05  7712   0.104E-02
   1 F= -.79309630E+03 E0= -.79309630E+03  d E =-.287802E-11  mag=    28.0000
  in kB       7.47005     7.30596     7.75924     0.18591    -0.06504     0.17042
  largest force 36.6 meV/Å
point 8
DAV:  17    -0.793147230459E+03   -0.10642E-05   -0.21952E-05  8552   0.119E-02
   1 F= -.79314723E+03 E0= -.79314723E+03  d E =-.226020E-34  mag=    28.0000
  in kB      -3.32115    -3.21755    -3.30034    -0.01731    -0.06859     0.08339
  largest force 31.3 meV/Å
point 9
DAV:  13    -0.793149313348E+03   -0.22010E-05   -0.21813E-05  7416   0.106E-02
   1 F= -.79314931E+03 E0= -.79314931E+03  d E =-.123614E-33  mag=    28.0000
  in kB      -3.00250    -2.88919    -2.96490     0.02027    -0.02275    -0.05263
  largest force 11.2 meV/Å
point 10
DAV:   5    -0.793149316022E+03    0.43576E-07   -0.19410E-06  6120   0.508E-03
   1 F= -.79314932E+03 E0= -.79314932E+03  d E =-.128615E-33  mag=    28.0000
  in kB      -3.00540    -2.88478    -2.96862     0.01933    -0.02206    -0.05228
  largest force 10.1 meV/Å
point 11
DAV:  13    -0.793148583202E+03   -0.22162E-05   -0.22223E-05  7096   0.980E-03
   1 F= -.79314858E+03 E0= -.79314858E+03  d E =-.622899E-32  mag=    28.0000
  in kB      -2.84758    -3.06326    -2.88847    -0.05697    -0.02042     0.12525
  largest force 16.5 meV/Å
point 12
DAV:  13    -0.793149502820E+03   -0.18898E-05   -0.19336E-05  6920   0.993E-03
   1 F= -.79314950E+03 E0= -.79314950E+03  d E =-.177477E-32  mag=    28.0000
  in kB      -2.90823    -2.83748    -2.90261    -0.05216    -0.01986     0.00278
  largest force 9.2 meV/Å
point 13
DAV:  10    -0.793149416523E+03   -0.28276E-05   -0.27655E-05  7168   0.921E-03
   1 F= -.79314942E+03 E0= -.79314942E+03  d E =-.552146E-32  mag=    28.0000
  in kB      -2.90646    -2.90460    -2.89289    -0.04215    -0.00269     0.03751
  largest force 22.1 meV/Å
point 14
DAV:  14    -0.793149489799E+03   -0.36907E-06   -0.29885E-06  5656   0.470E-03
   1 F= -.79314949E+03 E0= -.79314949E+03  d E =-.236327E-32  mag=    28.0000
  in kB      -2.90703    -2.91736    -2.93064    -0.03254    -0.00324     0.02463
  largest force 16.2 meV/Å
point 15
DAV:  14    -0.793149503967E+03   -0.79264E-07   -0.78922E-07  5728   0.357E-03
   1 F= -.79314950E+03 E0= -.79314950E+03  d E =-.870592E-33  mag=    28.0000
  in kB      -2.92903    -2.86182    -2.91370    -0.02103    -0.01086     0.00155
  largest force 8.9 meV/Å
point 16
DAV:  14    -0.793149518707E+03   -0.40556E-07   -0.42247E-07  5360   0.290E-03
   1 F= -.79314952E+03 E0= -.79314952E+03  d E =-.153008E-32  mag=    28.0000
  in kB      -2.92756    -2.88247    -2.92494    -0.02821    -0.00852     0.00521
  largest force 6.1 meV/Å
point 17
DAV:  14    -0.793149520766E+03   -0.41233E-07   -0.46609E-07  5312   0.331E-03
   1 F= -.79314952E+03 E0= -.79314952E+03  d E =-.207851E-32  mag=    28.0000
  in kB      -2.92229    -2.88905    -2.92173    -0.03279    -0.00898     0.01579
  largest force 6.6 meV/Å
point 18
DAV:  14    -0.793149523760E+03   -0.26237E-07   -0.26130E-07  5248   0.259E-03
   1 F= -.79314952E+03 E0= -.79314952E+03  d E =-.148268E-32  mag=    28.0000
  in kB      -2.92215    -2.87992    -2.92450    -0.02863    -0.00493     0.00909
  largest force 4.8 meV/Å
point 19
DAV:  14    -0.793149523988E+03   -0.10172E-07   -0.10793E-07  5224   0.137E-03
   1 F= -.79314952E+03 E0= -.79314952E+03  d E =-.149459E-32  mag=    28.0000
  in kB      -2.92211    -2.87974    -2.92451    -0.02865    -0.00498     0.00912
  largest force 3.5 meV/Å
```

The last point's cell, and its atoms' positions in Å and forces in eV/Å, follow. The atoms are in the order 36 O, 12 Se, 4 Sr, 4 Cd and 4 Eu.

```
  volume of cell :      895.63
      direct lattice vectors                 reciprocal lattice vectors
     9.495848612 -0.021194289  0.003772875     0.105206299 -0.048470104 -0.013352826
     4.045399238  8.777292580  0.012371499     0.000256537  0.113820960 -0.006277636
     1.633720887  0.588445898 10.735981682    -0.000037268 -0.000114127  0.093156646

 POSITION                                       TOTAL-FORCE (eV/Angst)
 -----------------------------------------------------------------------------------
      7.36179      0.79238      7.75485        -0.000144      0.000025      0.000295
      7.05951      2.13948      0.57239        -0.000056     -0.000284      0.000072
      7.23714      3.70743      9.21273        -0.000073      0.000129      0.000039
      3.09379      4.11670      6.56858        -0.000257     -0.000143      0.000121
      4.72273      1.62211      6.01680        -0.000130      0.000016     -0.000091
      4.40815      6.04327     10.11818        -0.000098     -0.000007      0.000498
      5.40614      4.62391      1.13344         0.000148      0.000031      0.000020
      4.70080      2.17005      2.74106        -0.000032      0.000049      0.000010
      3.78909      1.22104      0.46194         0.000109     -0.000121      0.000036
      4.54852      3.12688      8.66207        -0.000055     -0.000039      0.000017
      5.45227      4.07001      4.41109        -0.000177      0.000343     -0.000341
      6.35228      5.03342      6.68543         0.000004     -0.000124     -0.000027
     11.02943      3.21902      0.53512         0.000011     -0.000055      0.000051
     11.96060      5.05993      4.06109        -0.000164      0.000078      0.000114
     10.74669      6.17892      1.96474        -0.000075     -0.000127      0.000234
      8.17143      7.15340     10.29054        -0.000291      0.000176      0.000056
      9.69903      4.45313      9.51273        -0.000051      0.000073      0.000274
      7.68740      8.47827      2.66138        -0.000612      0.000259      0.000370
     10.52640      8.07959      4.59675        -0.000159      0.000059     -0.000142
      9.59939      5.39341      5.94514        -0.000090     -0.000021      0.000087
      8.52150      3.97081      4.05947        -0.000313      0.000262      0.000241
      7.80590      5.39258      1.61281        -0.000067      0.000285      0.000171
     10.54203      7.08557      8.25110         0.000044      0.000008      0.000114
     11.59154      8.43215     10.19950        -0.000060     -0.000032      0.000306
      6.51338      6.53901      4.48901        -0.000054      0.000444      0.000151
      7.63428      8.44002      7.58542         0.000358      0.000199      0.000217
      2.32481      0.85493      5.52200        -0.000465      0.000057      0.000735
      7.67945      1.16034      3.07760         0.000280      0.000137      0.000148
      3.65389      6.94108      2.55166        -0.000112      0.000008      0.000052
      8.59944      3.00603      6.60091        -0.000027     -0.000073      0.000240
     11.59011      2.35040      8.35152        -0.000041      0.000025      0.000411
      5.26977      8.52873      9.63252         0.000120      0.000358     -0.000328
     13.70517      7.15925      7.69430        -0.000296     -0.000031      0.000229
     12.93206      8.81827      5.18831        -0.000084      0.000021      0.000305
      0.54629      0.84565      1.18390         0.000314     -0.000125      0.000370
      1.63671      2.26486      3.06581        -0.000299      0.000296      0.000461
     10.52092      8.66972      8.91076        -0.000012      0.000166     -0.000146
      3.00636      3.78657      8.22833         0.000058      0.000152     -0.000101
      8.77866      3.04615      9.64501        -0.000116      0.000200     -0.000023
      5.28868      6.94293      8.97122        -0.000071     -0.000217      0.000103
     10.09362      2.46102      1.74970        -0.000334     -0.000053     -0.000400
      6.29405      6.08377      1.16995        -0.000274     -0.000044      0.000064
     12.25572      5.48220      2.43552        -0.000152      0.000126      0.000206
      4.70013      0.73589      1.82152         0.000043      0.000074      0.000152
      5.45024      5.51156      5.31885        -0.000119     -0.000122      0.000409
      7.37668      0.73739      4.70210        -0.000066      0.000323      0.000027
      7.88341      8.93877      5.97607        -0.000031      0.000208      0.000058
      9.54688      3.75764      5.38970        -0.000102      0.000067     -0.000396
      8.27349      5.90884      8.03726        -0.000176     -0.000006     -0.000019
      8.87608      6.45859      3.66742        -0.000055      0.000010      0.000295
     11.34637      5.92259     10.56188        -0.000107      0.000193      0.000235
     11.87456      6.54143      6.12880        -0.000060     -0.000022      0.000099
      5.46722      4.01556     10.70669        -0.000178      0.000109      0.000061
      6.30875      2.82083      7.16482        -0.000172      0.000066      0.000037
      6.76379      3.31593      2.62041        -0.000057     -0.000046      0.000218
      3.38091      2.93145      4.52006        -0.000092      0.000041      0.000153
      3.51139      0.91842      9.83313         0.000869     -0.001852     -0.002835
     11.80181      8.45873      1.01974         0.001254     -0.000638     -0.001427
      9.92230      0.89425      7.31735         0.000663     -0.000678     -0.000377
      5.30969      8.55561      3.47472         0.002185     -0.000215     -0.001908
 -----------------------------------------------------------------------------------
    total drift:                                0.004375      0.005295     -0.001912
```

This is the unstrained structure of polymorph F1. Reduced by its symmetry, with the conventional cell in Å and degrees and one atom of each site, it is:

```
P1; a 9.496, b 9.665, c 10.876, α 83.5, β 81.3, γ 65.4
Sr 0.477 0.624 0.748
Sr 0.572 0.714 0.341
Sr 0.766 0.611 0.983
Sr 0.850 0.709 0.570
Eu 0.194 0.044 0.916
Eu 0.818 0.959 0.094
Eu 0.903 0.058 0.681
Eu 0.098 0.953 0.323
Cd 0.238 0.391 0.997
Cd 0.431 0.278 0.667
Cd 0.516 0.363 0.243
Cd 0.153 0.306 0.421
Se 0.568 0.934 0.829
Se 0.023 0.380 0.766
Se 0.647 0.288 0.898
Se 0.100 0.735 0.835
Se 0.919 0.272 0.162
Se 0.352 0.687 0.108
Se 0.991 0.612 0.226
Se 0.434 0.074 0.169
Se 0.235 0.595 0.495
Se 0.678 0.056 0.438
Se 0.316 0.982 0.555
Se 0.750 0.396 0.501
O 0.633 0.043 0.722
O 0.631 0.242 0.053
O 0.459 0.366 0.858
O 0.038 0.428 0.611
O 0.338 0.148 0.560
O 0.036 0.625 0.942
O 0.330 0.521 0.105
O 0.353 0.231 0.255
O 0.333 0.137 0.043
O 0.211 0.303 0.806
O 0.317 0.437 0.410
O 0.335 0.533 0.622
O 0.997 0.366 0.049
O 0.959 0.553 0.377
O 0.805 0.694 0.182
O 0.376 0.752 0.958
O 0.678 0.450 0.885
O 0.362 0.950 0.247
O 0.654 0.893 0.427
O 0.669 0.579 0.553
O 0.650 0.429 0.377
O 0.538 0.606 0.149
O 0.655 0.757 0.767
O 0.675 0.899 0.949
O 0.308 0.718 0.417
O 0.293 0.915 0.705
O 0.129 0.063 0.514
O 0.711 0.115 0.286
O 0.014 0.775 0.237
O 0.671 0.303 0.614
O 0.994 0.218 0.777
O 0.012 0.912 0.896
O 0.992 0.770 0.715
O 0.864 0.974 0.482
O 0.001 0.089 0.110
O 0.021 0.239 0.285
Sr has 7 O at 2.44–2.71 Å; Eu has 7 O at 2.44–2.71 Å; Cd has 6 or 7 O at 2.26–2.54 Å; Se has 3 O at 1.69–1.73 Å.
```

Tensors and directions refer to the frame that has x along a and y in the plane of a and b. In it the conventional cell's vectors, in Å, are:

```
a = 9.4958 -0.0212 0.0038
b = 4.0454 8.7773 0.0124
c = 1.6337 0.5884 10.7360
```

### The strained cells

Hooke's law in Voigt's notation is σ = C ε, where the indices 1 to 6 stand for xx, yy, zz, yz, xz and xy, and a shear is the engineering strain, twice the tensor's entry. The symmetry of this cell leaves 21 independent constants. Each strain gives six stresses, and 6 strains fix them all. Each is taken with both signs, and half the difference of the two stresses is used, which cancels the stress at rest and the term of second order. In each run the first point has the atoms carried along by the strain, and the later ones relax them at a fixed cell. The last geometry is calculated again, from its own orbitals, since the stress settles later than the energy. The forces' change between such repeats is their noise, and can take them a little over the limit.

Strain 1 is ε₁ = 1%.

```
point 1
DAV:  32    -0.793095180504E+03   -0.21750E-05   -0.21484E-05  6888   0.853E-03
   1 F= -.79309518E+03 E0= -.79309518E+03  d E =-.194933E-34  mag=    28.0000
  in kB     -22.26046   -10.20195   -10.40439    -1.30623     1.01041    -1.63753
  largest force 324.6 meV/Å
point 2
DAV:  16    -0.793119018188E+03   -0.17823E-05   -0.17271E-05  7360   0.867E-03
   1 F= -.79311902E+03 E0= -.79311902E+03  d E =-.145493E-34  mag=    28.0000
  in kB     -12.40464    -7.05875    -7.93396    -1.71509    -0.45837    -0.44710
  largest force 30.9 meV/Å
point 3
DAV:  13    -0.793119385108E+03   -0.25852E-05   -0.23779E-05  7800   0.109E-02
   1 F= -.79311939E+03 E0= -.79311939E+03  d E =-.146622E-32  mag=    28.0000
  in kB     -12.55675    -6.25553    -6.99601    -1.62553    -0.71803    -0.49434
  largest force 43.7 meV/Å
point 4
DAV:  12    -0.793120975560E+03   -0.21016E-05   -0.18233E-05  7264   0.936E-03
   1 F= -.79312098E+03 E0= -.79312098E+03  d E =-.131767E-27  mag=    28.0000
  in kB     -13.19031    -6.80030    -7.48680    -1.51254    -0.46913    -0.51073
  largest force 22.8 meV/Å
point 5
DAV:  14    -0.793120990720E+03   -0.58435E-06   -0.59424E-06  6192   0.580E-03
   1 F= -.79312099E+03 E0= -.79312099E+03  d E =-.831004E-28  mag=    28.0000
  in kB     -13.21485    -6.88337    -7.51768    -1.64705    -0.51078    -0.54415
  largest force 20.1 meV/Å
point 6
DAV:  14    -0.793121082174E+03   -0.22325E-06   -0.21539E-06  5856   0.417E-03
   1 F= -.79312108E+03 E0= -.79312108E+03  d E =-.111117E-26  mag=    28.0000
  in kB     -13.14704    -6.77871    -7.47125    -1.59909    -0.49692    -0.54067
  largest force 5.8 meV/Å
point 7
DAV:  14    -0.793121086389E+03   -0.58986E-07   -0.57019E-07  5464   0.330E-03
   1 F= -.79312109E+03 E0= -.79312109E+03  d E =-.168805E-26  mag=    28.0000
  in kB     -13.14156    -6.81890    -7.50541    -1.58683    -0.49410    -0.53234
  largest force 6.6 meV/Å
point 8
DAV:  14    -0.793121099230E+03   -0.30101E-07   -0.29686E-07  5320   0.277E-03
   1 F= -.79312110E+03 E0= -.79312110E+03  d E =-.140107E-26  mag=    28.0000
  in kB     -13.15289    -6.84004    -7.49402    -1.60251    -0.50303    -0.52709
  largest force 4.8 meV/Å
point 9
DAV:  14    -0.793121100224E+03   -0.23043E-07   -0.28531E-07  5272   0.281E-03
   1 F= -.79312110E+03 E0= -.79312110E+03  d E =-.197714E-26  mag=    28.0000
  in kB     -13.15026    -6.80376    -7.50758    -1.59459    -0.49014    -0.53567
  largest force 5.6 meV/Å
point 10
DAV:  14    -0.793121100492E+03   -0.10914E-07   -0.11069E-07  5248   0.144E-03
   1 F= -.79312110E+03 E0= -.79312110E+03  d E =-.200901E-26  mag=    28.0000
  in kB     -13.15079    -6.80402    -7.50797    -1.59461    -0.49011    -0.53574
  largest force 3.7 meV/Å
```

The last point's cell, positions and forces are:

```
  volume of cell :      904.58
      direct lattice vectors                 reciprocal lattice vectors
     9.590807100 -0.021194300  0.003772900     0.104164653 -0.048470104 -0.013352826
     4.085853200  8.777292600  0.012371500     0.000253997  0.113820960 -0.006277636
     1.650058100  0.588445900 10.735981700    -0.000036899 -0.000114127  0.093156646

 POSITION                                       TOTAL-FORCE (eV/Angst)
 -----------------------------------------------------------------------------------
      7.43423      0.79414      7.76333        -0.000318     -0.000208     -0.000027
      7.12608      2.14100      0.57480         0.000097      0.000269     -0.000080
      7.31190      3.71210      9.21723         0.000106     -0.000175     -0.000006
      3.12835      4.11461      6.56650        -0.000029     -0.000177     -0.000154
      4.75945      1.62498      6.01286        -0.000168     -0.000190      0.000011
      4.45359      6.04190     10.10985         0.000012      0.000269      0.000186
      5.47068      4.62162      1.13619         0.000020      0.000054      0.000038
      4.73471      2.18459      2.72839        -0.000213      0.000171     -0.000185
      3.82012      1.22299      0.45633         0.000081     -0.000064     -0.000111
      4.59167      3.12208      8.65771        -0.000021      0.000108     -0.000250
      5.51870      4.05711      4.42201         0.000211     -0.000316      0.000257
      6.42260      5.03097      6.69028         0.000043      0.000174     -0.000087
     11.14841      3.20851      0.53809        -0.000199     -0.000469     -0.000390
     12.10773      5.05520      4.05966         0.000275      0.000065      0.000354
     10.86223      6.17296      1.97395        -0.000095     -0.000357      0.000193
      8.23024      7.15527     10.28574         0.000139     -0.000473      0.000240
      9.78292      4.45907      9.51826        -0.000104     -0.000101     -0.000132
      7.75692      8.49182      2.66770         0.000041      0.000213      0.000106
     10.64097      8.07179      4.60397        -0.000012      0.000139      0.000094
      9.69727      5.39801      5.93535        -0.000200     -0.000117     -0.000044
      8.60224      3.97819      4.05368         0.000213     -0.000059      0.000078
      7.87942      5.40365      1.59918        -0.000225      0.000126     -0.000017
     10.65383      7.08082      8.25685        -0.000163     -0.000066      0.000043
     11.70948      8.42443     10.20543         0.000046     -0.000152      0.000007
      6.58590      6.52620      4.48328        -0.000264      0.000245     -0.000254
      7.73619      8.43783      7.58995        -0.000314      0.000193     -0.000624
      2.35198      0.84353      5.53700         0.000156     -0.000150     -0.000197
      7.72760      1.16445      3.07849        -0.000219     -0.000075      0.000356
      3.68109      6.94926      2.54574        -0.000229      0.000096     -0.000378
      8.67669      3.01762      6.59960         0.000224     -0.000271     -0.000121
     11.71908      2.34360      8.34647         0.000099      0.000026      0.000048
      5.31737      8.53335      9.62628        -0.000333      0.000102     -0.000366
     13.84045      7.16739      7.68834         0.000102     -0.000311     -0.000004
     13.05330      8.82523      5.17921        -0.000059     -0.000067     -0.000222
      0.55056      0.84045      1.19316         0.000699     -0.000147      0.000650
      1.65529      2.25687      3.07284        -0.000005      0.000280     -0.000110
     10.63508      8.66512      8.91854         0.000084      0.000237      0.000038
      3.04560      3.77749      8.22525        -0.000054     -0.000121      0.000059
      8.85703      3.05448      9.64837        -0.000287      0.000045      0.000255
      5.33302      6.94737      8.96313        -0.000029     -0.000346      0.000112
     10.20879      2.45707      1.75517        -0.000309      0.000104      0.000125
      6.35857      6.08290      1.16715        -0.000004      0.000092     -0.000252
     12.38165      5.48704      2.43262        -0.000286      0.000100     -0.000098
      4.73068      0.74315      1.81958        -0.000177     -0.000084      0.000048
      5.52088      5.50482      5.32052        -0.000136     -0.000153      0.000126
      7.44697      0.73310      4.70501        -0.000007      0.000022     -0.000157
      7.96074      8.93987      5.97844         0.000282     -0.000124      0.000353
      9.62737      3.76075      5.38425        -0.000118      0.000338      0.000138
      8.36158      5.91282      8.03362        -0.000204     -0.000014      0.000044
      8.96033      6.46833      3.65978        -0.000076     -0.000053      0.000090
     11.46918      5.90943     10.56518        -0.000316     -0.000039      0.000104
     11.99362      6.53460      6.12971        -0.000080      0.000065      0.000151
      5.52368      4.02047     10.70293        -0.000004     -0.000040     -0.000014
      6.37017      2.81581      7.16870         0.000090      0.000002      0.000065
      6.82150      3.31518      2.62373        -0.000077      0.000031     -0.000140
      3.42457      2.93227      4.51626         0.000021      0.000007     -0.000151
      3.54224      0.91326      9.83619        -0.000807      0.003123      0.001726
     11.92047      8.46518      1.01767        -0.000526     -0.001786      0.000089
     10.01207      0.90792      7.31407         0.002288      0.000021     -0.000759
      5.36688      8.54579      3.48333         0.001338     -0.000012     -0.000854
 -----------------------------------------------------------------------------------
    total drift:                                0.008461      0.002860      0.003530
```

Strain 1 reversed is ε₁ = −1%.

```
point 1
DAV:  32    -0.793092735373E+03   -0.25224E-05   -0.25959E-05  6896   0.903E-03
   1 F= -.79309274E+03 E0= -.79309274E+03  d E =-.649713E-17  mag=    28.0000
  in kB      17.72850     4.89311     5.09770     1.23168    -1.09491     1.74408
  largest force 351.8 meV/Å
point 2
DAV:  16    -0.793116364327E+03   -0.23515E-05   -0.24550E-05  7688   0.107E-02
   1 F= -.79311636E+03 E0= -.79311636E+03  d E =-.235182E-37  mag=    28.0000
  in kB       7.07547     1.38902     2.18500     1.77362     0.53877     0.35423
  largest force 39.9 meV/Å
point 3
DAV:  14    -0.793116587114E+03   -0.19256E-05   -0.24952E-05  7832   0.118E-02
   1 F= -.79311659E+03 E0= -.79311659E+03  d E =-.371261E-35  mag=    28.0000
  in kB       7.31618     0.53194     1.63642     1.55627     0.61163     0.47622
  largest force 58.9 meV/Å
point 4
DAV:  14    -0.793119072415E+03   -0.21226E-05   -0.21732E-05  7048   0.940E-03
   1 F= -.79311907E+03 E0= -.79311907E+03  d E =-.172335E-11  mag=    28.0000
  in kB       8.19210     1.47716     2.03749     1.61662     0.47324     0.37939
  largest force 12.6 meV/Å
point 5
DAV:  14    -0.793118518384E+03   -0.24443E-05   -0.24405E-05  7048   0.930E-03
   1 F= -.79311852E+03 E0= -.79311852E+03  d E =-.155951E-37  mag=    28.0000
  in kB       8.08442     1.53494     2.32948     1.71700     0.45246     0.47927
  largest force 26.5 meV/Å
point 6
DAV:  14    -0.793119479193E+03   -0.10587E-05   -0.10932E-05  6648   0.748E-03
   1 F= -.79311948E+03 E0= -.79311948E+03  d E =-.994587E-11  mag=    28.0000
  in kB       7.98602     1.36915     2.08634     1.64581     0.49759     0.43378
  largest force 12.8 meV/Å
point 7
DAV:  14    -0.793119359860E+03   -0.94893E-06   -0.81643E-06  6200   0.620E-03
   1 F= -.79311936E+03 E0= -.79311936E+03  d E =-.196845E-37  mag=    28.0000
  in kB       7.91645     1.21269     2.09160     1.68107     0.48232     0.46404
  largest force 20.3 meV/Å
point 8
DAV:  14    -0.793119490907E+03   -0.35404E-06   -0.36002E-06  6032   0.472E-03
   1 F= -.79311949E+03 E0= -.79311949E+03  d E =-.879880E-11  mag=    28.0000
  in kB       7.98151     1.33488     2.07319     1.65837     0.49248     0.42811
  largest force 4.9 meV/Å
point 9
DAV:  14    -0.793119485382E+03   -0.95250E-07   -0.10126E-06  5560   0.401E-03
   1 F= -.79311949E+03 E0= -.79311949E+03  d E =-.126147E-10  mag=    28.0000
  in kB       7.97677     1.32243     2.09104     1.65583     0.49043     0.45242
  largest force 7.8 meV/Å
point 10
DAV:  14    -0.793119495423E+03   -0.46100E-07   -0.41753E-07  5344   0.283E-03
   1 F= -.79311950E+03 E0= -.79311950E+03  d E =-.104050E-10  mag=    28.0000
  in kB       7.97825     1.31343     2.07915     1.65617     0.49077     0.43842
  largest force 5.8 meV/Å
point 11
DAV:  14    -0.793119495715E+03   -0.13490E-07   -0.12916E-07  5248   0.156E-03
   1 F= -.79311950E+03 E0= -.79311950E+03  d E =-.104571E-10  mag=    28.0000
  in kB       7.97804     1.31296     2.07883     1.65609     0.49077     0.43849
  largest force 4.0 meV/Å
```

The last point's cell, positions and forces are:

```
  volume of cell :      886.67
      direct lattice vectors                 reciprocal lattice vectors
     9.400890100 -0.021194300  0.003772900     0.106268989 -0.048470104 -0.013352826
     4.004945200  8.777292600  0.012371500     0.000259129  0.113820960 -0.006277636
     1.617383700  0.588445900 10.735981700    -0.000037644 -0.000114127  0.093156646

 POSITION                                       TOTAL-FORCE (eV/Angst)
 -----------------------------------------------------------------------------------
      7.28943      0.79049      7.74568        -0.000508      0.000003      0.000089
      6.99195      2.13630      0.57019        -0.000087      0.000321      0.000132
      7.16214      3.70183      9.20834        -0.000049      0.000500      0.000167
      3.05947      4.11904      6.57037         0.000293      0.000314      0.000321
      4.68508      1.61964      6.02026        -0.000370      0.000048     -0.000073
      4.36396      6.04528     10.12888        -0.000346     -0.000287     -0.000472
      5.34390      4.62566      1.12980        -0.000282     -0.000213      0.000259
      4.66707      2.15457      2.75457         0.000126     -0.000136      0.000220
      3.75737      1.21933      0.46827        -0.000107      0.000061      0.000089
      4.50563      3.13236      8.66628        -0.000255     -0.000317      0.000189
      5.38425      4.08620      4.39627         0.000099      0.000110      0.000254
      6.28265      5.03404      6.67886         0.000159      0.000154     -0.000031
     10.90998      3.23053      0.53139         0.000080      0.000562      0.000360
     11.81067      5.06553      4.06265         0.000220      0.000124     -0.000139
     10.63162      6.18535      1.95487         0.000014     -0.000099      0.000130
      8.11411      7.15131     10.29516         0.000719     -0.000211     -0.000085
      9.61400      4.44698      9.50884         0.000361     -0.000216     -0.000086
      7.61700      8.46424      2.65526         0.000172     -0.000155     -0.000224
     10.41171      8.08798      4.58914         0.000054      0.000030     -0.000069
      9.50061      5.38786      5.95526         0.000169     -0.000055      0.000027
      8.43713      3.96342      4.06687         0.000004     -0.000010     -0.000122
      7.73325      5.38320      1.62680        -0.000070     -0.000494      0.000517
     10.43031      7.09030      8.24517         0.000318     -0.000232      0.000266
     11.47493      8.44015     10.19279         0.000481      0.000351      0.000206
      6.44134      6.55421      4.49638        -0.000382     -0.000116     -0.000408
      7.53189      8.44280      7.58023         0.000812      0.000078     -0.000110
      2.29705      0.86642      5.50692        -0.000653     -0.000176      0.000758
      7.63411      1.15421      3.07671        -0.000031      0.000057     -0.000039
      3.62691      6.93201      2.55899         0.000008      0.000273     -0.000202
      8.52326      2.99351      6.60328        -0.000374      0.000161      0.000196
     11.46167      2.35805      8.35691        -0.000149     -0.000304     -0.000526
      5.22283      8.52409      9.63823         0.000322     -0.000458      0.000164
     13.56760      7.14982      7.70216         0.000368      0.000717     -0.000225
     12.81042      8.81061      5.19894        -0.000113      0.000136      0.000166
      0.54319      0.85146      1.17369        -0.000248      0.000295     -0.000382
      1.61900      2.27379      3.05780         0.000209     -0.000436     -0.000071
     10.40751      8.67430      8.90271        -0.000255      0.000047      0.000050
      2.96761      3.79647      8.23122        -0.000310      0.000044      0.000391
      8.69991      3.03705      9.64204        -0.000324     -0.000141      0.000048
      5.24380      6.93805      8.97969        -0.000286      0.000346      0.000832
      9.97895      2.46533      1.74349         0.000242     -0.000106      0.000526
      6.23038      6.08489      1.17250        -0.000611      0.000397     -0.000158
     12.12922      5.47715      2.43903        -0.000247     -0.000103      0.000128
      4.66879      0.72795      1.82387         0.000082      0.000075      0.000041
      5.37998      5.51930      5.31667         0.000053      0.000101      0.000531
      7.30717      0.74156      4.69901         0.000071     -0.000157      0.000301
      7.80536      8.93791      5.97307         0.000138      0.000179      0.000255
      9.46508      3.75398      5.39486         0.000094     -0.000068      0.000199
      8.18537      5.90383      8.04097         0.000201     -0.000043      0.000049
      8.79208      6.44833      3.67552         0.000004     -0.000000      0.000283
     11.22260      5.93664     10.55841         0.000154      0.000175      0.000132
     11.75425      6.54845      6.12794        -0.000006     -0.000057      0.000030
      5.41122      4.01042     10.71079         0.000101      0.000030      0.000089
      6.24731      2.82532      7.16118        -0.000261      0.000085      0.000149
      6.70572      3.31538      2.61635        -0.000105      0.000136     -0.000060
      3.33784      2.93167      4.52383        -0.000277      0.000219      0.000026
      3.48119      0.92379      9.82902         0.000606     -0.002189     -0.003328
     11.68490      8.45114      1.02122         0.001012      0.002649     -0.000649
      9.83398      0.87959      7.32131        -0.002842     -0.000673     -0.000382
      5.25157      8.56674      3.46598         0.001802     -0.001327     -0.000730
 -----------------------------------------------------------------------------------
    total drift:                               -0.000291      0.002926     -0.002626
```

Strain 2 is ε₂ = 1%.

```
point 1
DAV:  32    -0.793088298146E+03   -0.21118E-05   -0.22933E-05  6880   0.859E-03
   1 F= -.79308830E+03 E0= -.79308830E+03  d E =-.285989E-40  mag=    28.0000
  in kB     -10.21024   -24.50797   -11.15487    -3.27146     0.98462    -0.51221
  largest force 390.4 meV/Å
point 2
DAV:  17    -0.793120079837E+03   -0.17977E-05   -0.18366E-05  7448   0.925E-03
   1 F= -.79312008E+03 E0= -.79312008E+03  d E =-.365475E-34  mag=    28.0000
  in kB      -7.03271   -11.41381    -8.38810    -1.68358     1.79530    -0.56223
  largest force 35.7 meV/Å
point 3
DAV:  16    -0.793120172418E+03   -0.18365E-05   -0.18241E-05  6992   0.850E-03
   1 F= -.79312017E+03 E0= -.79312017E+03  d E =-.308789E-30  mag=    28.0000
  in kB      -6.34773   -11.74149    -7.70978    -1.37018     1.55250    -0.34603
  largest force 42.2 meV/Å
point 4
DAV:  14    -0.793122472149E+03   -0.17767E-05   -0.18372E-05  7024   0.848E-03
   1 F= -.79312247E+03 E0= -.79312247E+03  d E =-.112653E-29  mag=    28.0000
  in kB      -6.79998   -12.66182    -8.13075    -1.52667     1.53020    -0.56023
  largest force 13.0 meV/Å
point 5
DAV:  14    -0.793122435593E+03   -0.76231E-06   -0.77734E-06  6200   0.628E-03
   1 F= -.79312244E+03 E0= -.79312244E+03  d E =-.764581E-27  mag=    28.0000
  in kB      -6.99250   -12.58975    -8.23390    -1.54657     1.63372    -0.53361
  largest force 17.5 meV/Å
point 6
DAV:  14    -0.793122592532E+03   -0.31351E-06   -0.30256E-06  6104   0.496E-03
   1 F= -.79312259E+03 E0= -.79312259E+03  d E =-.405591E-27  mag=    28.0000
  in kB      -6.85081   -12.50075    -8.21965    -1.56826     1.59640    -0.52077
  largest force 6.5 meV/Å
point 7
DAV:  14    -0.793122582414E+03   -0.91073E-07   -0.84355E-07  5720   0.399E-03
   1 F= -.79312258E+03 E0= -.79312258E+03  d E =-.228042E-27  mag=    28.0000
  in kB      -6.84146   -12.51157    -8.14287    -1.53061     1.59121    -0.52543
  largest force 6.1 meV/Å
point 8
DAV:  14    -0.793122610508E+03   -0.26070E-07   -0.32285E-07  5384   0.266E-03
   1 F= -.79312261E+03 E0= -.79312261E+03  d E =-.487304E-27  mag=    28.0000
  in kB      -6.86364   -12.50445    -8.18552    -1.54002     1.60780    -0.52778
  largest force 5.0 meV/Å
point 9
DAV:  14    -0.793122610839E+03   -0.30719E-07   -0.31764E-07  5248   0.288E-03
   1 F= -.79312261E+03 E0= -.79312261E+03  d E =-.688443E-27  mag=    28.0000
  in kB      -6.85875   -12.50457    -8.19432    -1.55754     1.59705    -0.52220
  largest force 5.3 meV/Å
point 10
DAV:  14    -0.793122611129E+03   -0.11532E-07   -0.11343E-07  5248   0.146E-03
   1 F= -.79312261E+03 E0= -.79312261E+03  d E =-.700217E-27  mag=    28.0000
  in kB      -6.85891   -12.50502    -8.19469    -1.55766     1.59698    -0.52205
  largest force 3.7 meV/Å
```

The last point's cell, positions and forces are:

```
  volume of cell :      904.58
      direct lattice vectors                 reciprocal lattice vectors
     9.495848600 -0.021406200  0.003772900     0.105206299 -0.047990202 -0.013352826
     4.045399200  8.865065500  0.012371500     0.000256537  0.112694020 -0.006277637
     1.633720900  0.594330400 10.735981700    -0.000037268 -0.000112997  0.093156646

 POSITION                                       TOTAL-FORCE (eV/Angst)
 -----------------------------------------------------------------------------------
      7.35757      0.80939      7.77856        -0.000070     -0.000083      0.000131
      7.06856      2.16939      0.56780         0.000021      0.000228     -0.000164
      7.24020      3.75371      9.20936         0.000149      0.000106     -0.000015
      3.08412      4.14763      6.57322         0.000320     -0.000027      0.000086
      4.71263      1.65315      6.01959        -0.000032     -0.000336      0.000108
      4.41304      6.09442     10.09614         0.000153      0.000062     -0.000122
      5.41730      4.65540      1.12830         0.000131      0.000152      0.000210
      4.70348      2.18080      2.75164         0.000196     -0.000267      0.000101
      3.78341      1.24684      0.46576         0.000135      0.000268      0.000049
      4.54560      3.14820      8.66527        -0.000034     -0.000450      0.000063
      5.44798      4.12403      4.39631         0.000357      0.000054      0.000386
      6.35955      5.06753      6.67928        -0.000270     -0.000135      0.000186
     11.03573      3.26806      0.56105        -0.000028     -0.000711     -0.000148
     11.96236      5.11786      4.05029         0.000217     -0.000045     -0.000125
     10.74981      6.25627      1.95997         0.000305      0.000039     -0.000160
      8.15671      7.21703     10.29245         0.000773     -0.001271      0.000689
      9.69874      4.50911      9.51153         0.000102     -0.000283     -0.000094
      7.69185      8.56740      2.65387         0.000673     -0.000034     -0.000356
     10.52879      8.14584      4.59367         0.000396      0.000073     -0.000152
      9.58930      5.43113      5.94805         0.000143     -0.000385     -0.000298
      8.51403      4.02657      4.04705         0.000229     -0.000422     -0.000105
      7.81216      5.45122      1.60485        -0.000332     -0.000037      0.000041
     10.54613      7.16999      8.24490         0.000219      0.000186      0.000013
     11.59247      8.50196     10.20783         0.000365      0.000189     -0.000142
      6.50779      6.60223      4.49717         0.000289     -0.001101      0.000734
      7.64906      8.53415      7.58261         0.000088     -0.000021     -0.000441
      2.31834      0.86052      5.52965         0.001062     -0.000077     -0.000118
      7.67775      1.16465      3.08947         0.000312     -0.000083     -0.000100
      3.65178      7.02493      2.55552         0.000065     -0.000529      0.000167
      8.59444      3.01783      6.57475         0.000053      0.001502     -0.000564
     11.58954      2.36328      8.35486         0.000167      0.000400     -0.000287
      5.26614      8.60003      9.63891         0.000298     -0.000459     -0.000042
     13.70457      7.24406      7.68686         0.000067     -0.000320      0.000137
     12.92920      8.89046      5.19421        -0.000204      0.000161      0.000065
      0.55600      0.87016      1.18129         0.000096      0.000418      0.000368
      1.64127      2.27307      3.07909         0.000336      0.000991     -0.000786
     10.52253      8.74963      8.91980         0.000105     -0.000304     -0.000003
      3.00093      3.80441      8.23223         0.000077     -0.000297     -0.000063
      8.78429      3.09644      9.64136         0.000114     -0.000009     -0.000105
      5.28738      7.01846      8.96319        -0.000120      0.000190      0.000038
     10.10195      2.48240      1.76060         0.000354     -0.000240      0.000080
      6.29213      6.12563      1.17009        -0.000050      0.000043     -0.000853
     12.25968      5.56109      2.42937         0.000388      0.000303      0.000036
      4.69758      0.75214      1.82083        -0.000107     -0.000207      0.000064
      5.45268      5.55772      5.31904         0.000558      0.000050     -0.001093
      7.37316      0.72059      4.70941        -0.000110     -0.000477      0.000120
      7.88502      9.04794      5.97485        -0.000484      0.000099      0.000204
      9.53785      3.79856      5.37779        -0.000285     -0.000485      0.000790
      8.27172      5.98057      8.03774         0.000397     -0.000048     -0.000064
      8.86999      6.52454      3.66337         0.000036      0.000027     -0.000108
     11.35598      5.98290     10.56159         0.000149      0.000018     -0.000111
     11.87468      6.59067      6.12546         0.000111     -0.000082     -0.000271
      5.46589      4.05520     10.70130         0.000150     -0.000066      0.000028
      6.31079      2.84802      7.17109         0.000243     -0.000024     -0.000175
      6.76377      3.33741      2.62161        -0.000073     -0.000084     -0.000001
      3.38112      2.97252      4.51760         0.000153     -0.000045     -0.000049
      3.51307      0.91517      9.83217        -0.001280      0.001110      0.001749
     11.80216      8.55863      1.02378        -0.001923      0.002288      0.000160
      9.91342      0.90124      7.31892        -0.001518      0.001189      0.000584
      5.31543      8.64134      3.47857        -0.003631     -0.000699     -0.000269
 -----------------------------------------------------------------------------------
    total drift:                               -0.002173      0.006889      0.002767
```

Strain 2 reversed is ε₂ = −1%.

```
point 1
DAV:  32    -0.793085127830E+03   -0.24173E-05   -0.25525E-05  6864   0.889E-03
   1 F= -.79308513E+03 E0= -.79308513E+03  d E =-.825911E-18  mag=    28.0000
  in kB       4.88873    20.39513     5.80953     3.47806    -0.98773     0.58280
  largest force 414.9 meV/Å
point 2
DAV:  17    -0.793113213746E+03   -0.28554E-05   -0.29040E-05  8304   0.119E-02
   1 F= -.79311321E+03 E0= -.79311321E+03  d E =-.213703E-11  mag=    28.0000
  in kB       1.35096     4.93450     2.45083     1.70035    -1.82655     0.66484
  largest force 61.8 meV/Å
point 3
DAV:  17    -0.793110258625E+03   -0.26618E-05   -0.26691E-05  8136   0.113E-02
   1 F= -.79311026E+03 E0= -.79311026E+03  d E =-.387641E-38  mag=    28.0000
  in kB       0.14820     5.35893     1.79333     1.29001    -1.53604     0.02633
  largest force 102.3 meV/Å
point 4
DAV:  16    -0.793119709088E+03   -0.28379E-05   -0.27822E-05  8128   0.107E-02
   1 F= -.79311971E+03 E0= -.79311971E+03  d E =-.800503E-37  mag=    28.0000
  in kB       1.38826     6.51171     2.76495     1.54296    -1.91537     0.69152
  largest force 20.0 meV/Å
point 5
DAV:  14    -0.793120965638E+03   -0.21005E-05   -0.21005E-05  6840   0.863E-03
   1 F= -.79312097E+03 E0= -.79312097E+03  d E =-.254628E-35  mag=    28.0000
  in kB       1.39401     7.25065     2.79624     1.41518    -1.78470     0.51265
  largest force 19.8 meV/Å
point 6
DAV:  14    -0.793121196457E+03   -0.76788E-06   -0.75535E-06  6312   0.704E-03
   1 F= -.79312120E+03 E0= -.79312120E+03  d E =-.160503E-11  mag=    28.0000
  in kB       1.22638     7.16685     2.73734     1.54826    -1.75679     0.53885
  largest force 15.2 meV/Å
point 7
DAV:  14    -0.793121226150E+03   -0.27762E-06   -0.30776E-06  6224   0.557E-03
   1 F= -.79312123E+03 E0= -.79312123E+03  d E =-.242319E-34  mag=    28.0000
  in kB       1.33225     7.10283     2.66774     1.50869    -1.81435     0.54892
  largest force 8.5 meV/Å
point 8
DAV:  14    -0.793121284754E+03   -0.33234E-06   -0.33728E-06  6136   0.528E-03
   1 F= -.79312128E+03 E0= -.79312128E+03  d E =-.715747E-35  mag=    28.0000
  in kB       1.32834     7.15833     2.73469     1.47046    -1.80914     0.54269
  largest force 8.9 meV/Å
point 9
DAV:  14    -0.793121335731E+03   -0.21175E-06   -0.20830E-06  5848   0.421E-03
   1 F= -.79312134E+03 E0= -.79312134E+03  d E =-.266093E-34  mag=    28.0000
  in kB       1.28846     7.15057     2.74619     1.50680    -1.76994     0.53952
  largest force 5.8 meV/Å
point 10
DAV:  14    -0.793121336467E+03   -0.31418E-07   -0.32820E-07  5248   0.293E-03
   1 F= -.79312134E+03 E0= -.79312134E+03  d E =-.268617E-34  mag=    28.0000
  in kB       1.28923     7.15142     2.74706     1.50691    -1.76994     0.53923
  largest force 3.7 meV/Å
```

The last point's cell, positions and forces are:

```
  volume of cell :      886.67
      direct lattice vectors                 reciprocal lattice vectors
     9.495848600 -0.020982400  0.003772900     0.105206299 -0.048959701 -0.013352826
     4.045399200  8.689519700  0.012371500     0.000256538  0.114970666 -0.006277636
     1.633720900  0.582561400 10.735981700    -0.000037268 -0.000115280  0.093156646

 POSITION                                       TOTAL-FORCE (eV/Angst)
 -----------------------------------------------------------------------------------
      7.36628      0.77373      7.73135        -0.000264      0.000160     -0.000564
      7.04846      2.10852      0.57780         0.000897     -0.000492      0.000481
      7.23325      3.65916      9.21591        -0.000538     -0.000659      0.000470
      3.10467      4.08548      6.56267        -0.000112      0.000340      0.000009
      4.73152      1.59181      6.01309        -0.000652      0.000238      0.000995
      4.40359      5.99265     10.14042         0.001293      0.001077      0.002419
      5.39822      4.59166      1.13597        -0.000330      0.000052     -0.000262
      4.69803      2.16102      2.72869        -0.000653      0.001092     -0.000698
      3.79450      1.19341      0.45863        -0.000441      0.000159     -0.001103
      4.55210      3.10546      8.65807         0.000129      0.002551     -0.000576
      5.45472      4.01801      4.42344         0.001190     -0.002220      0.000813
      6.34611      4.99813      6.68988         0.000666      0.000856      0.001396
     11.02459      3.16713      0.50715        -0.000280      0.000587      0.001613
     11.95808      5.00304      4.07276         0.000200      0.000169     -0.000234
     10.74392      6.09953      1.96920        -0.000656     -0.000375      0.000823
      8.18604      7.09105     10.28745        -0.001741     -0.000736     -0.000862
      9.69775      4.39729      9.51679        -0.000233     -0.000336      0.000121
      7.68236      8.39205      2.67248         0.000670     -0.000208      0.000147
     10.52449      8.01255      4.59908         0.000489     -0.000034      0.000084
      9.60905      5.35517      5.94242        -0.000243      0.000471     -0.000368
      8.52664      3.91495      4.07270         0.000231     -0.000264      0.000058
      7.80122      5.33856      1.61921        -0.000529     -0.000094     -0.000149
     10.53765      7.00057      8.25781         0.000087     -0.000352      0.000296
     11.59105      8.36175     10.19109         0.000543      0.000388      0.000330
      6.51959      6.47544      4.48046        -0.000728      0.001081     -0.000953
      7.62113      8.34735      7.58964         0.000669     -0.000802     -0.000729
      2.33003      0.84688      5.51655        -0.000581     -0.000299      0.000560
      7.68108      1.15521      3.06567         0.000308      0.000052      0.000530
      3.65557      6.85783      2.54918         0.000046      0.000543      0.001111
      8.60383      2.99422      6.62712         0.000041      0.000644      0.000515
     11.59018      2.33925      8.34761         0.002601     -0.002356     -0.001302
      5.27304      8.45800      9.62598         0.002052      0.000800      0.000612
     13.70579      7.07411      7.70242        -0.001091      0.000150      0.000412
     12.93484      8.74708      5.18289         0.000037      0.000749      0.001067
      0.53670      0.82045      1.18770         0.000225      0.001145     -0.002161
      1.63230      2.25824      3.05202         0.000024     -0.000274     -0.000202
     10.51942      8.58921      8.90207        -0.000294     -0.000224      0.000214
      3.01289      3.76929      8.22310        -0.002918      0.000475      0.001553
      8.77244      2.99532      9.64982         0.000035      0.000285     -0.001128
      5.29007      6.86778      8.97984        -0.000060     -0.001260     -0.003087
     10.08617      2.43947      1.73751         0.000227     -0.000753      0.000475
      6.29630      6.04281      1.16824         0.001886      0.000059      0.001096
     12.25244      5.40336      2.44299         0.000092      0.000317     -0.001045
      4.70229      0.71968      1.82307         0.000250     -0.000796      0.001097
      5.44814      5.46588      5.31837        -0.001615      0.001378     -0.001034
      7.37987      0.75378      4.69446        -0.000454      0.000036     -0.000743
      7.88163      8.82950      5.97830        -0.000423      0.001245     -0.000663
      9.55463      3.71653      5.40156         0.000091     -0.000488      0.000960
      8.27524      5.83620      8.03686        -0.000018     -0.000152      0.000299
      8.88257      6.39261      3.67095        -0.000177     -0.000135     -0.000031
     11.33760      5.86170     10.56206        -0.000601      0.000155      0.000405
     11.87420      6.49307      6.13298         0.000188      0.000097      0.000010
      5.46945      3.97501     10.71243        -0.000556     -0.000301     -0.000165
      6.30667      2.79242      7.15804        -0.000097      0.000163      0.000519
      6.76296      3.29452      2.61921         0.000297      0.000075      0.000042
      3.38158      2.89055      4.52162        -0.000314      0.000224      0.000253
      3.50929      0.92298      9.83377         0.001049     -0.002598     -0.001919
     11.80163      8.35765      1.01583         0.001787     -0.000151     -0.002521
      9.93090      0.88749      7.31633        -0.003280     -0.000447     -0.000133
      5.30385      8.47062      3.47214         0.001578     -0.001007      0.000844
 -----------------------------------------------------------------------------------
    total drift:                               -0.000205      0.004249     -0.002740
```

Strain 3 is ε₃ = 1%.

```
point 1
DAV:  32    -0.793087037058E+03   -0.24350E-05   -0.23912E-05  6952   0.848E-03
   1 F= -.79308704E+03 E0= -.79308704E+03  d E =-.591157E-42  mag=    28.0000
  in kB     -10.41003   -11.10600   -24.98831    -0.39923     2.11803    -1.33989
  largest force 424.5 meV/Å
point 2
DAV:  14    -0.793120091673E+03   -0.25523E-05   -0.28817E-05  7856   0.109E-02
   1 F= -.79312009E+03 E0= -.79312009E+03  d E =-.819351E-29  mag=    28.0000
  in kB      -7.86067    -8.21107   -12.50459    -0.45970     0.24509    -1.11692
  largest force 26.1 meV/Å
point 3
DAV:  14    -0.793119858885E+03   -0.25831E-05   -0.28544E-05  7736   0.108E-02
   1 F= -.79311986E+03 E0= -.79311986E+03  d E =-.574640E-26  mag=    28.0000
  in kB      -7.08278    -7.88329   -12.57900    -0.20695     0.30537    -1.10320
  largest force 31.9 meV/Å
point 4
DAV:  13    -0.793121097392E+03   -0.28316E-05   -0.29897E-05  7320   0.103E-02
   1 F= -.79312110E+03 E0= -.79312110E+03  d E =-.243199E-25  mag=    28.0000
  in kB      -7.64845    -8.13246   -12.98896    -0.30952     0.23995    -1.14796
  largest force 13.6 meV/Å
point 5
DAV:  14    -0.793121006878E+03   -0.94153E-06   -0.96690E-06  6472   0.719E-03
   1 F= -.79312101E+03 E0= -.79312101E+03  d E =-.480419E-25  mag=    28.0000
  in kB      -7.41074    -8.12650   -13.14762    -0.32866     0.32910    -1.09574
  largest force 23.7 meV/Å
point 6
DAV:  14    -0.793121210237E+03   -0.39882E-06   -0.38298E-06  6000   0.529E-03
   1 F= -.79312121E+03 E0= -.79312121E+03  d E =-.861720E-25  mag=    28.0000
  in kB      -7.54892    -8.14861   -13.02495    -0.31358     0.29272    -1.12726
  largest force 5.3 meV/Å
point 7
DAV:  14    -0.793121198891E+03   -0.39268E-07   -0.38775E-07  5328   0.313E-03
   1 F= -.79312120E+03 E0= -.79312120E+03  d E =-.696420E-25  mag=    28.0000
  in kB      -7.52720    -8.14641   -13.04136    -0.30915     0.29508    -1.12720
  largest force 6.3 meV/Å
point 8
DAV:  14    -0.793121209259E+03   -0.27554E-07   -0.28535E-07  5248   0.280E-03
   1 F= -.79312121E+03 E0= -.79312121E+03  d E =-.839697E-25  mag=    28.0000
  in kB      -7.52684    -8.14309   -13.04311    -0.31461     0.29369    -1.12383
  largest force 5.9 meV/Å
point 9
DAV:  14    -0.793121216417E+03   -0.43670E-07   -0.43263E-07  5248   0.338E-03
   1 F= -.79312122E+03 E0= -.79312122E+03  d E =-.846299E-25  mag=    28.0000
  in kB      -7.55294    -8.16156   -13.03192    -0.31628     0.28707    -1.12775
  largest force 5.6 meV/Å
point 10
DAV:  14    -0.793121216796E+03   -0.21399E-07   -0.20294E-07  5248   0.210E-03
   1 F= -.79312122E+03 E0= -.79312122E+03  d E =-.854007E-25  mag=    28.0000
  in kB      -7.55353    -8.16214   -13.03215    -0.31609     0.28703    -1.12769
  largest force 3.8 meV/Å
```

The last point's cell, positions and forces are:

```
  volume of cell :      904.58
      direct lattice vectors                 reciprocal lattice vectors
     9.495848600 -0.021194300  0.003810600     0.105206299 -0.048470104 -0.013220620
     4.045399200  8.777292600  0.012495200     0.000256537  0.113820960 -0.006215481
     1.633720900  0.588445900 10.843341500    -0.000037268 -0.000114127  0.092234303

 POSITION                                       TOTAL-FORCE (eV/Angst)
 -----------------------------------------------------------------------------------
      7.36622      0.78894      7.83919        -0.000273      0.000048      0.000202
      7.06200      2.14307      0.57186        -0.000030      0.000061      0.000071
      7.23613      3.70521      9.30836        -0.000047      0.000232      0.000073
      3.09043      4.11210      6.64069        -0.000115      0.000169      0.000103
      4.72673      1.63340      6.08099        -0.000071      0.000101      0.000132
      4.40357      6.04645     10.21282        -0.000203     -0.000135     -0.000337
      5.40290      4.61299      1.13745        -0.000197     -0.000077     -0.000056
      4.70715      2.16016      2.77909         0.000092     -0.000108      0.000472
      3.77521      1.22977      0.48741         0.000246      0.000260      0.000311
      4.54896      3.12826      8.74503        -0.000120      0.000155     -0.000124
      5.44467      4.08220      4.44044        -0.000052      0.000081      0.000138
      6.36702      5.02232      6.72947        -0.000219      0.000064      0.000082
     11.02970      3.22006      0.54266        -0.000152      0.000120     -0.000107
     11.95725      5.07362      4.10394        -0.000027      0.000074      0.000007
     10.74515      6.17751      1.98815        -0.000046      0.000006      0.000146
      8.17612      7.13974     10.39750         0.000073      0.000087      0.000092
      9.69603      4.45700      9.61109         0.000046     -0.000095     -0.000100
      7.68785      8.47327      2.68321        -0.000488     -0.000078      0.000170
     10.53004      8.07235      4.64243        -0.000042      0.000184     -0.000269
      9.58988      5.39544      6.00199        -0.000012      0.000157      0.000072
      8.50487      3.96920      4.11660        -0.000057     -0.000066      0.000042
      7.79987      5.38452      1.63242        -0.000125     -0.000040      0.000228
     10.54399      7.08321      8.33916         0.000090      0.000076      0.000098
     11.59928      8.42983     10.29099        -0.000121      0.000020     -0.000045
      6.51235      6.54587      4.53976        -0.000063     -0.000091      0.000083
      7.63216      8.45491      7.65721         0.000113     -0.000001      0.000104
      2.33070      0.86340      5.57485        -0.000355      0.000070      0.000220
      7.68317      1.14644      3.10617         0.000068      0.000009      0.000153
      3.65093      6.94852      2.57780         0.000068     -0.000177      0.000201
      8.60002      3.00428      6.66541        -0.000162      0.000339     -0.000059
     11.59179      2.34694      8.43380        -0.000104     -0.000223     -0.000538
      5.26785      8.53080      9.72319         0.000123     -0.000322      0.000402
     13.69825      7.16086      7.78140        -0.000015      0.000600     -0.000007
     12.93378      8.82012      5.23722        -0.000280      0.000126      0.000480
      0.55621      0.84322      1.19895        -0.000288      0.000014      0.000320
      1.65177      2.26724      3.08120         0.000045      0.000200     -0.000042
     10.52962      8.66681      9.00057        -0.000019      0.000015      0.000057
      3.00560      3.78472      8.30249        -0.000489      0.000060      0.000491
      8.77898      3.04785      9.74993        -0.000266      0.000007      0.000038
      5.28001      6.94535      9.06068        -0.000345      0.000284      0.000250
     10.10572      2.45872      1.76565        -0.000108     -0.000131      0.000077
      6.29038      6.07380      1.17122        -0.000408      0.000112      0.000117
     12.25413      5.48757      2.47418        -0.000238      0.000163      0.000017
      4.69354      0.73705      1.84106        -0.000015      0.000094     -0.000073
      5.45659      5.51049      5.37018        -0.000062      0.000096     -0.000005
      7.37871      0.73232      4.73505         0.000003     -0.000042      0.000070
      7.88724      8.94904      6.04560        -0.000057      0.000223      0.000102
      9.53468      3.75966      5.44507        -0.000190     -0.000164      0.000278
      8.27427      5.90839      8.11623        -0.000025     -0.000041      0.000048
      8.87368      6.45435      3.70135         0.000037      0.000020      0.000068
     11.34321      5.92179     10.67797        -0.000089      0.000037      0.000096
     11.87027      6.54052      6.19574        -0.000048      0.000016      0.000186
      5.46325      4.01795     10.80121        -0.000191     -0.000022      0.000194
      6.31256      2.81704      7.24916        -0.000175     -0.000048      0.000098
      6.75993      3.30981      2.64463        -0.000235      0.000155      0.000050
      3.38521      2.93773      4.56624        -0.000183      0.000018      0.000115
      3.51013      0.91846      9.93282         0.000248     -0.003139     -0.002138
     11.80649      8.45963      1.02465         0.001641      0.001490     -0.000128
      9.92492      0.89484      7.38110         0.000903     -0.000364     -0.002382
      5.31149      8.56074      3.51365         0.003013     -0.000677     -0.000348
 -----------------------------------------------------------------------------------
    total drift:                               -0.000572      0.006042      0.002877
```

Strain 3 reversed is ε₃ = −1%.

```
point 1
DAV:  32    -0.793083575329E+03   -0.25236E-05   -0.26398E-05  7008   0.906E-03
   1 F= -.79308358E+03 E0= -.79308358E+03  d E =-.100098E-22  mag=    28.0000
  in kB       5.09343     5.85557    20.77962     0.35682    -2.30795     1.41171
  largest force 470.4 meV/Å
point 2
DAV:  15    -0.793116490746E+03   -0.21838E-05   -0.21348E-05  8000   0.110E-02
   1 F= -.79311649E+03 E0= -.79311649E+03  d E =-.646621E-13  mag=    28.0000
  in kB       2.24712     2.68308     6.95290     0.43958    -0.14434     0.77176
  largest force 62.8 meV/Å
point 3
DAV:  16    -0.793113174597E+03   -0.20784E-05   -0.20863E-05  7728   0.984E-03
   1 F= -.79311317E+03 E0= -.79311317E+03  d E =-.332452E-41  mag=    28.0000
  in kB       1.47699     2.07859     6.58707     0.03191    -0.25470     1.60485
  largest force 82.2 meV/Å
point 4
DAV:  15    -0.793119243434E+03   -0.26342E-05   -0.26298E-05  8032   0.113E-02
   1 F= -.79311924E+03 E0= -.79311924E+03  d E =-.835898E-40  mag=    28.0000
  in kB       2.10692     2.81794     7.49324     0.24373    -0.12165     1.20786
  largest force 15.8 meV/Å
point 5
DAV:  14    -0.793119434006E+03   -0.10972E-05   -0.10672E-05  6384   0.720E-03
   1 F= -.79311943E+03 E0= -.79311943E+03  d E =-.238964E-37  mag=    28.0000
  in kB       2.02840     2.76528     7.63352     0.27234    -0.17907     1.17722
  largest force 16.7 meV/Å
point 6
DAV:  14    -0.793119590294E+03   -0.37208E-06   -0.37032E-06  6072   0.562E-03
   1 F= -.79311959E+03 E0= -.79311959E+03  d E =-.379404E-37  mag=    28.0000
  in kB       2.02968     2.77119     7.59558     0.24885    -0.19571     1.15458
  largest force 7.1 meV/Å
point 7
DAV:  14    -0.793119541314E+03   -0.23207E-06   -0.23180E-06  6048   0.484E-03
   1 F= -.79311954E+03 E0= -.79311954E+03  d E =-.192790E-36  mag=    28.0000
  in kB       2.04119     2.76600     7.58860     0.22527    -0.18697     1.16852
  largest force 10.1 meV/Å
point 8
DAV:  14    -0.793119616027E+03   -0.20790E-06   -0.20464E-06  5920   0.450E-03
   1 F= -.79311962E+03 E0= -.79311962E+03  d E =-.122202E-35  mag=    28.0000
  in kB       2.00553     2.72367     7.60184     0.25418    -0.16758     1.16661
  largest force 6.9 meV/Å
point 9
DAV:  14    -0.793119612060E+03   -0.14013E-06   -0.14360E-06  5720   0.381E-03
   1 F= -.79311961E+03 E0= -.79311961E+03  d E =-.371641E-35  mag=    28.0000
  in kB       1.99276     2.78131     7.61637     0.23812    -0.19501     1.15295
  largest force 6.5 meV/Å
point 10
DAV:  33    -0.793119607884E+03   -0.17487E-05   -0.19623E-05  6560   0.769E-03
   1 F= -.79311961E+03 E0= -.79311961E+03  d E =-.223356E-19  mag=    28.0000
  in kB       1.99367     2.78171     7.61646     0.23935    -0.19486     1.15437
  largest force 3.2 meV/Å
point 11
DAV:  14    -0.793119611760E+03   -0.61329E-07   -0.64376E-07  5664   0.431E-03
   1 F= -.79311961E+03 E0= -.79311961E+03  d E =-.136342E-12  mag=    28.0000
  in kB       1.99188     2.78079     7.61572     0.23788    -0.19534     1.15292
  largest force 3.1 meV/Å
```

The last point's cell, positions and forces are:

```
  volume of cell :      886.67
      direct lattice vectors                 reciprocal lattice vectors
     9.495848600 -0.021194300  0.003735200     0.105206299 -0.048470104 -0.013487703
     4.045399200  8.777292600  0.012247800     0.000256537  0.113820960 -0.006341047
     1.633720900  0.588445900 10.628621900    -0.000037268 -0.000114127  0.094097622

 POSITION                                       TOTAL-FORCE (eV/Angst)
 -----------------------------------------------------------------------------------
      7.35567      0.79706      7.67168        -0.000232      0.000037      0.000688
      7.05679      2.13498      0.57280        -0.001175      0.000221      0.000085
      7.23810      3.71006      9.11736         0.000169      0.000204     -0.000092
      3.09727      4.12211      6.49700        -0.000332     -0.001350     -0.000493
      4.71734      1.61046      5.95058         0.000685      0.000167     -0.000130
      4.41266      6.03926     10.02239         0.000550     -0.000580     -0.000537
      5.40979      4.63574      1.12853        -0.001151      0.000098      0.000080
      4.69257      2.18350      2.69838        -0.000497      0.000845     -0.000364
      3.80576      1.21048      0.43372        -0.002635     -0.001253     -0.000394
      4.54802      3.12515      8.57848        -0.000127     -0.000624      0.000813
      5.46125      4.05557      4.38431         0.000319     -0.000870      0.000309
      6.33666      5.04535      6.64227         0.000237      0.000431      0.000977
     11.03086      3.21778      0.52963         0.000334     -0.000019     -0.000420
     11.96355      5.04436      4.01801         0.000770      0.000013      0.000347
     10.74887      6.18031      1.94204        -0.000073     -0.000656      0.000274
      8.16828      7.16817     10.18367        -0.001411     -0.002169     -0.001803
      9.70249      4.44857      9.41529        -0.000240      0.000039      0.000413
      7.68546      8.48609      2.64016         0.000749     -0.000166      0.000140
     10.52235      8.08778      4.54891         0.000427     -0.000212      0.000901
      9.60943      5.39191      5.88819         0.000105     -0.000163      0.000212
      8.53958      3.97428      4.00110        -0.000285      0.000181      0.000609
      7.81167      5.40172      1.59325        -0.000016     -0.000270      0.000109
     10.54119      7.08758      8.16277        -0.000988      0.000627     -0.000824
     11.58505      8.43366     10.10783        -0.000483     -0.001006      0.000878
      6.51439      6.53069      4.43794        -0.000182      0.000344      0.000307
      7.64047      8.42336      7.51320        -0.002156      0.002181      0.000342
      2.31657      0.84482      5.47270         0.002489     -0.000277     -0.001456
      7.67729      1.17611      3.04960        -0.002168     -0.000154     -0.000886
      3.65700      6.93308      2.52777        -0.001307      0.000771     -0.000727
      8.59732      3.00868      6.53479         0.000467      0.000139      0.000239
     11.58846      2.35325      8.26843        -0.000688      0.001117      0.001129
      5.27217      8.52623      9.54198        -0.000138     -0.000160      0.002382
     13.71257      7.15820      7.60659         0.000017     -0.000072      0.000482
     12.92875      8.81716      5.14037         0.000503      0.000284     -0.001148
     10.03302      0.82618      1.17243        -0.000287     -0.000309     -0.000115
      1.62011      2.26109      3.05198        -0.000329     -0.000351      0.001327
     10.51204      8.67181      8.82180         0.000704      0.000113     -0.001160
      3.00686      3.78808      8.15435         0.001963      0.000557     -0.000877
      8.77788      3.04426      9.54019         0.000978     -0.000281     -0.000094
      5.29758      6.94024      8.88133         0.000416      0.000934     -0.001751
     10.08165      2.46236      1.73402        -0.000382      0.000635     -0.001266
      6.29772      6.09473      1.16827         0.001916      0.001464      0.001028
     12.25764      5.47638      2.39724        -0.000044      0.000124      0.000095
      4.70655      0.73555      1.80178         0.001014     -0.000222     -0.000562
      5.44387      5.51166      5.26769        -0.000508      0.000955     -0.000901
      7.37379      0.74342      4.66897         0.001348     -0.000696      0.000393
      7.87851      8.92774      5.90596         0.000835     -0.001761      0.001149
      9.55921      3.75630      5.33389        -0.000319     -0.000349     -0.000784
      8.27364      5.90832      7.95838         0.000282     -0.000576     -0.000014
      8.87822      6.46413      3.63315        -0.000134     -0.000035      0.000100
     11.35012      5.92292     10.44643        -0.000157     -0.000210     -0.000138
     11.87897      6.54264      6.06056        -0.000146     -0.000103      0.000150
      5.47180      4.01210     10.61297         0.000492      0.000058     -0.000448
      6.30333      2.82534      7.07880         0.000083     -0.000121      0.000169
      6.76785      3.32348      2.59588         0.000888     -0.000003     -0.000414
      3.37634      2.92413      4.47368         0.000201      0.000334      0.000471
      3.51306      0.91777      9.73234        -0.000965      0.002355      0.001143
     11.79761      8.45788      1.01608         0.000091     -0.001271      0.000067
      9.91662      0.89459      7.25553        -0.000233      0.000293      0.000063
      5.30680      8.55002      3.43776         0.000754      0.000769     -0.000074
 -----------------------------------------------------------------------------------
    total drift:                                0.001166      0.004953      0.001738
```

Strain 4 is ε₄ = 1.5%.

```
point 1
DAV:  32    -0.793102517867E+03   -0.23457E-05   -0.24761E-05  6824   0.865E-03
   1 F= -.79310252E+03 E0= -.79310252E+03  d E =-.252175E-16  mag=    28.0000
  in kB      -1.23658    -1.14720     0.62945    -0.64328   -11.31620    -0.39876
  largest force 393.0 meV/Å
point 2
DAV:  15    -0.793120843467E+03   -0.29363E-05   -0.29110E-05  8216   0.116E-02
   1 F= -.79312084E+03 E0= -.79312084E+03  d E =-.989236E-13  mag=    28.0000
  in kB      -3.72930    -0.07219    -2.54134    -0.60619    -5.64058    -0.71078
  largest force 36.7 meV/Å
point 3
DAV:  15    -0.793119520264E+03   -0.22757E-05   -0.21426E-05  8008   0.124E-02
   1 F= -.79311952E+03 E0= -.79311952E+03  d E =-.644647E-44  mag=    28.0000
  in kB      -3.99964    -0.12776    -2.70553    -1.05699    -5.55686    -0.24228
  largest force 82.0 meV/Å
point 4
DAV:  14    -0.793123733145E+03   -0.25819E-05   -0.28559E-05  7520   0.116E-02
   1 F= -.79312373E+03 E0= -.79312373E+03  d E =-.310625E-43  mag=    28.0000
  in kB      -3.50195    -0.12518    -2.52528    -0.77374    -6.14940    -0.36151
  largest force 11.6 meV/Å
point 5
DAV:  14    -0.793123855969E+03   -0.14877E-05   -0.14880E-05  6568   0.774E-03
   1 F= -.79312386E+03 E0= -.79312386E+03  d E =-.155615E-36  mag=    28.0000
  in kB      -3.71568    -0.18318    -2.44480    -0.79995    -6.20026    -0.43622
  largest force 20.3 meV/Å
point 6
DAV:  14    -0.793124021045E+03   -0.50726E-06   -0.51381E-06  6040   0.550E-03
   1 F= -.79312402E+03 E0= -.79312402E+03  d E =-.718266E-11  mag=    28.0000
  in kB      -3.60030    -0.24314    -2.46378    -0.82343    -6.15727    -0.40224
  largest force 6.5 meV/Å
point 7
DAV:  14    -0.793123989624E+03   -0.19063E-06   -0.19255E-06  5912   0.459E-03
   1 F= -.79312399E+03 E0= -.79312399E+03  d E =-.350913E-35  mag=    28.0000
  in kB      -3.60503    -0.15252    -2.45066    -0.84098    -6.17064    -0.41993
  largest force 5.3 meV/Å
point 8
DAV:  14    -0.793124029998E+03   -0.17697E-06   -0.16406E-06  5968   0.401E-03
   1 F= -.79312403E+03 E0= -.79312403E+03  d E =-.153711E-32  mag=    28.0000
  in kB      -3.63744    -0.19851    -2.43382    -0.82532    -6.18689    -0.41012
  largest force 6.2 meV/Å
point 9
DAV:  14    -0.793124040565E+03   -0.83448E-07   -0.83912E-07  5632   0.352E-03
   1 F= -.79312404E+03 E0= -.79312404E+03  d E =-.205197E-31  mag=    28.0000
  in kB      -3.59069    -0.20981    -2.47676    -0.84106    -6.18096    -0.41078
  largest force 5.8 meV/Å
point 10
DAV:  14    -0.793124041003E+03   -0.22155E-07   -0.22104E-07  5248   0.215E-03
   1 F= -.79312404E+03 E0= -.79312404E+03  d E =-.918670E-31  mag=    28.0000
  in kB      -3.59022    -0.20963    -2.47640    -0.84115    -6.18097    -0.41076
  largest force 4.8 meV/Å
```

The last point's cell, positions and forces are:

```
  volume of cell :      895.58
      direct lattice vectors                 reciprocal lattice vectors
     9.495848600 -0.021166000  0.003613900     0.105206299 -0.048372679 -0.012990031
     4.045399200  8.777385400  0.078201200     0.000256537  0.113874447 -0.007131695
     1.633720900  0.668965800 10.740395000    -0.000037267 -0.000812848  0.093162742

 POSITION                                       TOTAL-FORCE (eV/Angst)
 -----------------------------------------------------------------------------------
      7.36331      0.86973      7.76228         0.000256      0.000573      0.000486
      7.05059      2.14899      0.59273        -0.000876     -0.000644      0.000037
      7.23852      3.79041      9.23551         0.000008     -0.000274     -0.000224
      3.10335      4.16181      6.59606        -0.000328     -0.000448     -0.000160
      4.72513      1.66192      6.02710         0.000118     -0.000072      0.000071
      4.40690      6.10080     10.16247        -0.000233     -0.000806     -0.000560
      5.40326      4.63810      1.16971         0.000080     -0.000313      0.000268
      4.69357      2.19804      2.74752         0.000173     -0.001138     -0.000064
      3.79370      1.22329      0.46948        -0.000119      0.000921      0.001219
      4.54675      3.17765      8.69150         0.000404      0.000744     -0.000781
      5.45951      4.09606      4.45177        -0.000173      0.000704     -0.000126
      6.34695      5.08532      6.72508        -0.000002     -0.000362     -0.000256
     11.03356      3.23080      0.55708         0.000563     -0.000818     -0.000204
     11.95710      5.08240      4.10374        -0.000282     -0.000168      0.000301
     10.75005      6.19855      2.00350        -0.000431     -0.000677     -0.000164
      8.18423      7.22894     10.32952         0.000583     -0.000548      0.000121
      9.70628      4.52594      9.53656        -0.000634      0.000485      0.000599
      7.68150      8.50384      2.74097        -0.000145      0.000215      0.000060
     10.52393      8.11385      4.65827         0.000056      0.000008     -0.000997
      9.60063      5.43433      5.98357         0.000160     -0.000118     -0.000227
      8.53417      4.00328      4.08847        -0.000869      0.000276      0.001172
      7.80485      5.40144      1.65809         0.000108     -0.000184      0.000410
     10.54675      7.15955      8.30065        -0.000140      0.000271     -0.000361
     11.58539      8.50422     10.26466        -0.000244     -0.000867     -0.000233
      6.51963      6.56706      4.52260         0.000286     -0.000112      0.000495
      7.62374      8.49769      7.66325        -0.001758     -0.001114     -0.001432
      2.32545      0.89905      5.52448         0.000737      0.000492     -0.000603
      7.68178      1.19070      3.08067         0.001607      0.000350     -0.000047
      3.65589      6.96072      2.60329        -0.000745      0.000021     -0.000397
      8.59395      3.04925      6.62645         0.000811      0.000857      0.000444
     11.58320      2.41058      8.37799         0.000434     -0.000537      0.000600
      5.26542      8.58914      9.69896         0.000150     -0.000627      0.001158
     13.71056      7.22095      7.74605        -0.000187      0.000696     -0.000027
     12.92836      8.85310      5.26152        -0.000236      0.000203      0.001038
      0.54619      0.85788      1.19186        -0.000419     -0.000176      0.000162
      1.62576      2.28475      3.08339         0.000175      0.000132      0.000154
     10.51810      8.73932      8.97234        -0.000033     -0.000398     -0.000290
      3.00752      3.84243      8.25665        -0.000078     -0.000140     -0.000402
      8.77700      3.12396      9.66871         0.001474      0.000327     -0.000337
      5.29146      7.00742      9.02617         0.000125      0.000681     -0.000493
     10.08887      2.47335      1.76181        -0.000066      0.000404      0.000010
      6.29576      6.09380      1.20629        -0.000490      0.000389     -0.000654
     12.25762      5.50199      2.47809         0.001128      0.000161     -0.000212
      4.69979      0.75604      1.83793         0.000184      0.000186     -0.001031
      5.45036      5.54538      5.34945         0.000109     -0.000608     -0.000448
      7.37431      0.77152      4.70548        -0.001598     -0.000351      0.000519
      7.88181      8.98230      6.05197         0.000595     -0.000264      0.000431
      9.55190      3.79811      5.42506        -0.000461     -0.001103     -0.001422
      8.27315      5.97786      8.07281         0.000118      0.000080     -0.000108
      8.88190      6.48658      3.70809        -0.000099     -0.000035      0.000017
     11.34513      5.99931     10.60614         0.000000     -0.000160     -0.000331
     11.87920      6.57815      6.17942        -0.000104     -0.000076     -0.000111
      5.47332      4.09290     10.73639         0.000214     -0.000053      0.000111
      6.30162      2.87824      7.18685         0.000137     -0.000194     -0.000473
      6.76705      3.33750      2.64834        -0.000319     -0.000076     -0.000112
      3.37773      2.96357      4.53941         0.000451     -0.000247     -0.000094
      3.51266      0.98205      9.84853        -0.003174      0.002491      0.002650
     11.79771      8.47618      1.07966         0.000285     -0.001634      0.001671
      9.92291      0.95186      7.32351         0.003139      0.001346      0.000396
      5.30378      8.58047      3.54726        -0.000425      0.002330     -0.001219
 -----------------------------------------------------------------------------------
    total drift:                                0.005210      0.008050      0.002061
```

Strain 4 reversed is ε₄ = −1.5%.

```
point 1
DAV:  32    -0.793102466530E+03   -0.22971E-05   -0.24573E-05  6896   0.884E-03
   1 F= -.79310247E+03 E0= -.79310247E+03  d E =-.528007E-12  mag=    28.0000
  in kB      -4.38365    -4.09901    -5.99059     0.64133    11.30675     0.36697
  largest force 404.7 meV/Å
point 2
DAV:  16    -0.793121877690E+03   -0.17858E-05   -0.18342E-05  7216   0.900E-03
   1 F= -.79312188E+03 E0= -.79312188E+03  d E =-.253357E-35  mag=    28.0000
  in kB      -2.18449    -5.43093    -3.23485     0.53355     5.68466     0.54086
  largest force 28.7 meV/Å
point 3
DAV:  14    -0.793121536798E+03   -0.17568E-05   -0.20678E-05  7744   0.103E-02
   1 F= -.79312154E+03 E0= -.79312154E+03  d E =-.382870E-11  mag=    28.0000
  in kB      -1.75820    -5.10331    -2.74141     1.01927     5.63800     0.34486
  largest force 52.8 meV/Å
point 4
DAV:  13    -0.793123987561E+03   -0.13479E-05   -0.13657E-05  7264   0.102E-02
   1 F= -.79312399E+03 E0= -.79312399E+03  d E =-.747468E-36  mag=    28.0000
  in kB      -2.13153    -5.25721    -2.99157     0.72767     6.02092     0.32907
  largest force 12.3 meV/Å
point 5
DAV:  14    -0.793123659657E+03   -0.98492E-06   -0.98309E-06  6760   0.736E-03
   1 F= -.79312366E+03 E0= -.79312366E+03  d E =-.243747E-35  mag=    28.0000
  in kB      -1.98983    -5.28567    -3.16123     0.83024     6.24850     0.43626
  largest force 18.0 meV/Å
point 6
DAV:  14    -0.793124238161E+03   -0.51535E-06   -0.50833E-06  6448   0.598E-03
   1 F= -.79312424E+03 E0= -.79312424E+03  d E =-.109906E-35  mag=    28.0000
  in kB      -2.12968    -5.23365    -3.11533     0.75048     6.07088     0.37314
  largest force 2.7 meV/Å
point 7
DAV:  14    -0.793124259828E+03   -0.39894E-07   -0.61601E-07  5560   0.382E-03
   1 F= -.79312426E+03 E0= -.79312426E+03  d E =-.354207E-35  mag=    28.0000
  in kB      -2.07554    -5.27482    -3.14688     0.78025     6.10422     0.40439
  largest force 9.2 meV/Å
point 8
DAV:  14    -0.793124280654E+03   -0.44529E-07   -0.41157E-07  5376   0.311E-03
   1 F= -.79312428E+03 E0= -.79312428E+03  d E =-.168843E-35  mag=    28.0000
  in kB      -2.12308    -5.25474    -3.13436     0.77256     6.10166     0.39013
  largest force 5.2 meV/Å
point 9
DAV:  14    -0.793124281935E+03   -0.32713E-07   -0.31139E-07  5248   0.289E-03
   1 F= -.79312428E+03 E0= -.79312428E+03  d E =-.199440E-35  mag=    28.0000
  in kB      -2.10660    -5.25768    -3.15017     0.78069     6.09884     0.39205
  largest force 4.6 meV/Å
point 10
DAV:  14    -0.793124282193E+03   -0.12224E-07   -0.12782E-07  5248   0.165E-03
   1 F= -.79312428E+03 E0= -.79312428E+03  d E =-.203850E-35  mag=    28.0000
  in kB      -2.10619    -5.25748    -3.14969     0.78062     6.09888     0.39195
  largest force 3.1 meV/Å
```

The last point's cell, positions and forces are:

```
  volume of cell :      895.58
      direct lattice vectors                 reciprocal lattice vectors
     9.495848600 -0.021222600  0.003931900     0.105206299 -0.048572982 -0.013717124
     4.045399200  8.777199800 -0.053458200     0.000256537  0.113780278 -0.005424284
     1.633720900  0.507926000 10.731568400    -0.000037268  0.000584581  0.093161030

 POSITION                                       TOTAL-FORCE (eV/Angst)
 -----------------------------------------------------------------------------------
      7.35906      0.71282      7.74588         0.000295      0.000185      0.000121
      7.06901      2.13009      0.55231         0.000104      0.000134     -0.000080
      7.23518      3.62337      9.19049        -0.000125      0.000413      0.000150
      3.08428      4.07135      6.54113        -0.000203      0.000091     -0.000120
      4.71962      1.58303      6.00361        -0.000286      0.000084      0.000226
      4.41083      5.98834     10.07618        -0.000526     -0.000060      0.000075
      5.41004      4.60938      1.09811        -0.000111      0.000252      0.000156
      4.70736      2.14358      2.73240        -0.000016      0.000207      0.000351
      3.78586      1.21670      0.45386         0.000246      0.000069     -0.000024
      4.55042      3.07591      8.63257         0.000072      0.000680     -0.000216
      5.44430      4.04480      4.36999         0.000246     -0.000251      0.000550
      6.35635      4.98207      6.64545        -0.000032      0.000400     -0.000013
     11.02643      3.20541      0.51288        -0.000205      0.000475      0.000477
     11.96345      5.03799      4.01829         0.000228      0.000117      0.000055
     10.74376      6.15946      1.92559        -0.000178      0.000164      0.000159
      8.15688      7.07656     10.25050         0.001333      0.000016      0.000605
      9.69152      4.38003      9.48864         0.000211     -0.000364     -0.000172
      7.69293      8.45443      2.58406        -0.000184     -0.000152     -0.000146
     10.52831      8.04520      4.53660        -0.000095      0.000186     -0.000024
      9.59806      5.35294      5.90597         0.000044      0.000177     -0.000272
      8.50911      3.93847      4.02985        -0.000112      0.000056     -0.000001
      7.80800      5.38548      1.56615        -0.000182     -0.000049      0.000071
     10.53696      7.01021      8.20306         0.000553     -0.000184      0.000041
     11.59873      8.36019     10.13360        -0.000098      0.000096     -0.000063
      6.50783      6.51029      4.45451        -0.000240      0.000191     -0.000182
      7.64868      8.38394      7.50830         0.000266     -0.000374      0.000084
      2.32262      0.80935      5.52200        -0.000336     -0.000099     -0.000194
      7.67603      1.12922      3.07478         0.000165      0.000098      0.000144
      3.65217      6.92180      2.50029         0.000102      0.000060     -0.000300
      8.60370      2.96473      6.57577        -0.000086      0.000053      0.000167
     11.59672      2.29047      8.32537         0.000301     -0.000655     -0.000010
      5.27519      8.46963      9.56426        -0.000617      0.000119     -0.000971
     13.69867      7.09703      7.64376         0.000255     -0.000009     -0.000270
     12.93541      8.78371      5.11534        -0.000139     -0.000009      0.000044
      0.54708      0.83256      1.17677         0.000798      0.000056      0.000284
      1.64739      2.24480      3.04895        -0.000210      0.000107      0.000117
     10.52356      8.59923      8.84930        -0.000438     -0.000177     -0.000005
      3.00536      3.73050      8.19988        -0.000639      0.000006     -0.000020
      8.78007      2.96818      9.62165        -0.000465      0.000097      0.000169
      5.28623      6.87896      8.91636        -0.000158     -0.000364      0.000874
     10.09897      2.44793      1.73754        -0.000110     -0.000421     -0.000643
      6.29269      6.07382      1.13290        -0.000441      0.000101     -0.000485
     12.25408      5.46292      2.39305        -0.000263     -0.000080     -0.000167
      4.70059      0.71551      1.80582        -0.000044     -0.000043     -0.000160
      5.44990      5.47850      5.28763        -0.000235     -0.000243     -0.000389
      7.37860      0.70304      4.69911         0.000065     -0.000014     -0.000451
      7.88465      8.89546      5.90017        -0.000011      0.000441     -0.000158
      9.54131      3.71751      5.35436         0.000075     -0.000171      0.000060
      8.27379      5.83881      8.00099        -0.000049      0.000017     -0.000111
      8.87080      6.43067      3.62598         0.000177     -0.000003     -0.000105
     11.34814      5.84575     10.51742        -0.000223      0.000026      0.000152
     11.86907      6.50524      6.07931         0.000135     -0.000037     -0.000105
      5.46173      3.93749     10.67834        -0.000174     -0.000081      0.000193
      6.31470      2.76338      7.14206        -0.000082      0.000063      0.000045
      6.76035      3.29423      2.59288        -0.000371      0.000010      0.000021
      3.38418      2.89992      4.49991        -0.000166     -0.000099     -0.000084
      3.51079      0.85458      9.81732         0.002830     -0.001243     -0.000312
     11.80717      8.44099      0.95831         0.001538     -0.001226     -0.001668
      9.92045      0.83671      7.31171        -0.001902      0.000649      0.001283
      5.31547      8.53061      3.40337        -0.000291      0.000512      0.001247
 -----------------------------------------------------------------------------------
    total drift:                               -0.000859      0.008566      0.003723
```

Strain 5 is ε₅ = 1.5%.

```
point 1
DAV:  32    -0.793103514225E+03   -0.24886E-05   -0.25272E-05  6848   0.863E-03
   1 F= -.79310351E+03 E0= -.79310351E+03  d E =-.414059E-13  mag=    28.0000
  in kB      -5.17656    -3.57314    -4.69317     0.80562    -0.44378   -10.99390
  largest force 477.1 meV/Å
point 2
DAV:  15    -0.793126411538E+03   -0.18665E-05   -0.18288E-05  7208   0.962E-03
   1 F= -.79312641E+03 E0= -.79312641E+03  d E =-.203678E-38  mag=    28.0000
  in kB      -3.31600    -3.77335    -4.27209    -1.13931    -0.61006    -4.57154
  largest force 41.7 meV/Å
point 3
DAV:  16    -0.793125305826E+03   -0.17125E-05   -0.17640E-05  7376   0.885E-03
   1 F= -.79312531E+03 E0= -.79312531E+03  d E =-.729076E-34  mag=    28.0000
  in kB      -3.40311    -3.05837    -4.60538    -1.21873    -0.31768    -4.47252
  largest force 80.4 meV/Å
point 4
DAV:  15    -0.793128339176E+03   -0.25894E-05   -0.26313E-05  7456   0.997E-03
   1 F= -.79312834E+03 E0= -.79312834E+03  d E =-.625709E-33  mag=    28.0000
  in kB      -3.40425    -3.69850    -4.43519    -1.02604    -0.43493    -4.91393
  largest force 10.6 meV/Å
point 5
DAV:  14    -0.793128490057E+03   -0.14386E-05   -0.14691E-05  6616   0.775E-03
   1 F= -.79312849E+03 E0= -.79312849E+03  d E =-.373194E-32  mag=    28.0000
  in kB      -3.46586    -3.50688    -4.58446    -1.11795    -0.41191    -5.05678
  largest force 21.5 meV/Å
point 6
DAV:  14    -0.793128662954E+03   -0.67554E-06   -0.65962E-06  6184   0.641E-03
   1 F= -.79312866E+03 E0= -.79312866E+03  d E =-.226799E-32  mag=    28.0000
  in kB      -3.51224    -3.51797    -4.55091    -1.04080    -0.35436    -4.98402
  largest force 7.2 meV/Å
point 7
DAV:  14    -0.793128691660E+03   -0.29835E-06   -0.28613E-06  6136   0.509E-03
   1 F= -.79312869E+03 E0= -.79312869E+03  d E =-.535257E-32  mag=    28.0000
  in kB      -3.47138    -3.64707    -4.54151    -1.06074    -0.42994    -4.98583
  largest force 9.2 meV/Å
point 8
DAV:  14    -0.793128723361E+03   -0.14147E-06   -0.15018E-06  5920   0.392E-03
   1 F= -.79312872E+03 E0= -.79312872E+03  d E =-.441714E-32  mag=    28.0000
  in kB      -3.48237    -3.54428    -4.53684    -1.06731    -0.39192    -5.00216
  largest force 6.5 meV/Å
point 9
DAV:  14    -0.793128726056E+03   -0.64130E-07   -0.56832E-07  5576   0.309E-03
   1 F= -.79312873E+03 E0= -.79312873E+03  d E =-.413378E-32  mag=    28.0000
  in kB      -3.49092    -3.55575    -4.55163    -1.06391    -0.39080    -4.99677
  largest force 5.6 meV/Å
point 10
DAV:  14    -0.793128726419E+03   -0.18794E-07   -0.19184E-07  5248   0.201E-03
   1 F= -.79312873E+03 E0= -.79312873E+03  d E =-.427729E-32  mag=    28.0000
  in kB      -3.49097    -3.55584    -4.55162    -1.06411    -0.39072    -4.99691
  largest force 3.6 meV/Å
```

The last point's cell, positions and forces are:

```
  volume of cell :      895.58
      direct lattice vectors                 reciprocal lattice vectors
     9.495876900 -0.021194300  0.074991800     0.105312369 -0.048470104 -0.014142669
     4.045492000  8.777292600  0.042712000     0.000303637  0.113820960 -0.006279914
     1.714240800  0.588445900 10.748234600    -0.000735984 -0.000114127  0.093162166

 POSITION                                       TOTAL-FORCE (eV/Angst)
 -----------------------------------------------------------------------------------
      7.42002      0.79472      7.81722        -0.000050     -0.000267     -0.000352
      7.06532      2.14092      0.62075         0.000136      0.000548      0.000055
      7.30799      3.71047      9.27417        -0.000224      0.000287      0.000225
      3.14225      4.11457      6.59595        -0.000421      0.000280      0.000136
      4.77203      1.62035      6.04421        -0.000443      0.000261      0.000728
      4.48522      6.04112     10.14548        -0.000863      0.001064      0.000257
      5.41192      4.62481      1.18166        -0.000260     -0.000015     -0.000008
      4.71190      2.18035      2.76488        -0.000646      0.000299     -0.000434
      3.78350      1.22327      0.49281         0.000475     -0.000206     -0.000162
      4.61149      3.12275      8.68920         0.000238      0.001516     -0.000694
      5.49531      4.06111      4.46196         0.000062     -0.000511      0.000773
      6.41126      5.02991      6.73108         0.000281      0.000327      0.000022
     11.02613      3.21629      0.61461         0.000013      0.001005      0.000774
     12.00035      5.05515      4.14614         0.000865      0.000125     -0.000067
     10.76256      6.17153      2.04982        -0.000431     -0.000075      0.000361
      8.24936      7.15729     10.36074         0.002278     -0.001046      0.000782
      9.76966      4.46133      9.57552         0.000806     -0.000466     -0.000272
      7.71849      8.47862      2.72303        -0.000076     -0.000091     -0.000456
     10.56738      8.07470      4.69041        -0.000405     -0.000100      0.000836
      9.64541      5.39973      6.01158         0.000219      0.000293     -0.000546
      8.55984      3.97514      4.12912        -0.000300     -0.000008      0.000357
      7.81189      5.39035      1.67552        -0.000452     -0.000414      0.000752
     10.60889      7.08316      8.33876         0.000398     -0.000439      0.000515
     11.66505      8.42811     10.28836         0.000474      0.000344      0.000072
      6.53648      6.54033      4.53630        -0.000228     -0.000517     -0.000194
      7.68713      8.43782      7.63400         0.001001     -0.000558     -0.000239
      2.37373      0.85890      5.53332        -0.000647     -0.000322      0.000462
      7.69435      1.16519      3.14020        -0.000729     -0.000113     -0.000401
      3.66680      6.94589      2.56380         0.000361     -0.000380     -0.000215
      8.65637      3.00638      6.66673        -0.000016      0.001404      0.000332
     11.65206      2.34395      8.44897         0.001327     -0.001111     -0.000208
      5.33561      8.53218      9.66265         0.001450     -0.000351     -0.000668
     13.76469      7.16196      7.79607         0.000329      0.000786     -0.000118
     12.97013      8.82480      5.28140         0.000332      0.000036     -0.000472
      0.55271      0.83846      1.19428        -0.000055      0.000511     -0.000197
      1.65160      2.26120      3.07137        -0.000104     -0.000280      0.000075
     10.58780      8.66462      9.00410        -0.000681      0.000216      0.000096
      3.06716      3.78098      8.25622        -0.001223     -0.000019      0.000364
      8.85241      3.05209      9.70526        -0.000968     -0.000244      0.000075
      5.35566      6.94848      8.99687        -0.001058     -0.000792      0.001124
     10.09921      2.45367      1.83415        -0.000198     -0.000992     -0.000631
      6.29884      6.08292      1.22786        -0.001753      0.000891     -0.000835
     12.27680      5.48194      2.51800        -0.000947      0.000315     -0.000501
      4.71259      0.74679      1.84348        -0.000675      0.000247      0.001011
      5.49155      5.50082      5.37346        -0.000088      0.000223     -0.000331
      7.40969      0.73728      4.76719         0.000794      0.000342     -0.000049
      7.93230      8.93974      6.02474        -0.000147      0.000766     -0.000379
      9.59468      3.76477      5.45172        -0.000590     -0.001441     -0.000347
      8.33384      5.91115      8.10443        -0.000104      0.000117     -0.000371
      8.90076      6.46405      3.73939        -0.000077     -0.000028      0.000352
     11.42554      5.91786     10.64995        -0.000218      0.000089      0.000177
     11.92558      6.54010      6.21644         0.000191     -0.000167     -0.000176
      5.54125      4.01996     10.75077        -0.000265      0.000003      0.000035
      6.36923      2.81541      7.20930        -0.000204     -0.000122      0.000131
      6.78763      3.31780      2.67009        -0.000281     -0.000099      0.000176
      3.41172      2.92935      4.54605        -0.000472     -0.000060      0.000255
      3.58408      0.91704      9.85470         0.002399     -0.002521     -0.000831
     11.80360      8.45940      1.10998         0.000700      0.001698     -0.000997
      9.97800      0.89871      7.38858         0.000611     -0.000418      0.000049
      5.33838      8.55016      3.50904         0.000558      0.000181     -0.000207
 -----------------------------------------------------------------------------------
    total drift:                                0.003092      0.004097      0.003148
```

Strain 5 reversed is ε₅ = −1.5%.

```
point 1
DAV:  32    -0.793102313671E+03   -0.25062E-05   -0.25939E-05  6856   0.892E-03
   1 F= -.79310231E+03 E0= -.79310231E+03  d E =-.267865E-15  mag=    28.0000
  in kB      -0.10983    -1.93558    -0.56706    -0.84620     0.31863    11.18218
  largest force 485.9 meV/Å
point 2
DAV:  15    -0.793125225001E+03   -0.23947E-05   -0.22824E-05  7536   0.103E-02
   1 F= -.79312523E+03 E0= -.79312523E+03  d E =-.469989E-34  mag=    28.0000
  in kB      -2.06532    -1.97560    -1.37082     1.14133     0.64618     4.71416
  largest force 37.6 meV/Å
point 3
DAV:  16    -0.793123336719E+03   -0.18651E-05   -0.18492E-05  7464   0.963E-03
   1 F= -.79312334E+03 E0= -.79312334E+03  d E =-.447959E-35  mag=    28.0000
  in kB      -2.11273    -2.22657    -0.76074     1.31906     0.20370     4.41452
  largest force 96.9 meV/Å
point 4
DAV:  15    -0.793127576327E+03   -0.26897E-05   -0.27651E-05  7696   0.103E-02
   1 F= -.79312758E+03 E0= -.79312758E+03  d E =-.363295E-35  mag=    28.0000
  in kB      -2.04174    -1.83449    -1.13887     1.07291     0.38943     5.01528
  largest force 10.6 meV/Å
point 5
DAV:  14    -0.793127773999E+03   -0.12107E-05   -0.11865E-05  6344   0.744E-03
   1 F= -.79312777E+03 E0= -.79312777E+03  d E =-.351537E-34  mag=    28.0000
  in kB      -2.06109    -2.02344    -1.13061     1.10844     0.43126     5.09042
  largest force 13.2 meV/Å
point 6
DAV:  14    -0.793127882827E+03   -0.48600E-06   -0.49346E-06  6008   0.543E-03
   1 F= -.79312788E+03 E0= -.79312788E+03  d E =-.316384E-34  mag=    28.0000
  in kB      -2.02040    -1.96779    -1.08582     1.06083     0.37972     5.06263
  largest force 8.6 meV/Å
point 7
DAV:  14    -0.793127877848E+03   -0.19569E-06   -0.19059E-06  5920   0.421E-03
   1 F= -.79312788E+03 E0= -.79312788E+03  d E =-.146343E-34  mag=    28.0000
  in kB      -2.00947    -1.94510    -1.09842     1.08175     0.39896     5.06554
  largest force 8.0 meV/Å
point 8
DAV:  14    -0.793127906412E+03   -0.13411E-06   -0.13358E-06  5696   0.376E-03
   1 F= -.79312791E+03 E0= -.79312791E+03  d E =-.396663E-34  mag=    28.0000
  in kB      -2.04717    -1.97306    -1.10270     1.08623     0.40212     5.07390
  largest force 7.9 meV/Å
point 9
DAV:  14    -0.793127912465E+03   -0.47679E-07   -0.50242E-07  5280   0.349E-03
   1 F= -.79312791E+03 E0= -.79312791E+03  d E =-.311464E-34  mag=    28.0000
  in kB      -2.02376    -1.96936    -1.10268     1.07049     0.39289     5.06878
  largest force 6.7 meV/Å
point 10
DAV:  32    -0.793127907170E+03   -0.28927E-05   -0.26946E-05  6936   0.891E-03
   1 F= -.79312791E+03 E0= -.79312791E+03  d E =-.663996E-17  mag=    28.0000
  in kB      -2.02851    -1.97408    -1.10696     1.06993     0.39282     5.06842
  largest force 2.2 meV/Å
point 11
DAV:  14    -0.793127911773E+03   -0.71799E-07   -0.64213E-07  5648   0.439E-03
   1 F= -.79312791E+03 E0= -.79312791E+03  d E =-.955698E-44  mag=    28.0000
  in kB      -2.02621    -1.97188    -1.10558     1.06993     0.39287     5.06895
  largest force 2.3 meV/Å
```

The last point's cell, positions and forces are:

```
  volume of cell :      895.58
      direct lattice vectors                 reciprocal lattice vectors
     9.495820300 -0.021194300 -0.067446000     0.105112066 -0.048470104 -0.012564485
     4.045306400  8.777292600 -0.017969000     0.000209467  0.113820960 -0.006276065
     1.553201000  0.588445900 10.723728800     0.000661445 -0.000114127  0.093161606

 POSITION                                       TOTAL-FORCE (eV/Angst)
 -----------------------------------------------------------------------------------
      7.30280      0.79079      7.69342        -0.000546     -0.000058      0.000553
      7.05540      2.13784      0.52368        -0.000380     -0.000109      0.000087
      7.16657      3.70524      9.15197        -0.000067      0.000208     -0.000015
      3.04449      4.11833      6.54119        -0.000188     -0.000124     -0.000059
      4.67249      1.62438      5.98748         0.000168     -0.000109     -0.000058
      4.33250      6.04462     10.09144         0.000028     -0.000154     -0.000289
      5.40250      4.62230      1.08588        -0.000089      0.000047      0.000192
      4.69023      2.15976      2.71646        -0.000043     -0.000090      0.000072
      3.79524      1.21772      0.43106        -0.000720     -0.000040      0.000163
      4.48476      3.12908      8.63440        -0.000023     -0.000455      0.000126
      5.40875      4.08104      4.35820         0.000031      0.000107     -0.000055
      6.29273      5.03639      6.63928        -0.000323     -0.000008      0.000279
     11.03342      3.22085      0.45495         0.000175      0.000076      0.000181
     11.92058      5.06523      3.97595        -0.000045      0.000030     -0.000018
     10.73171      6.18688      1.87934        -0.000089     -0.000402      0.000060
      8.09098      7.15046     10.22032         0.000149      0.000007     -0.000106
      9.62850      4.44595      9.44996        -0.000122      0.000182      0.000277
      7.65646      8.47832      2.60046         0.000523      0.000344     -0.000434
     10.48506      8.08450      4.50304        -0.000094      0.000041     -0.000202
      9.55302      5.38661      5.87960         0.000047     -0.000005      0.000074
      8.48393      3.96702      3.98958        -0.000523      0.000051      0.000484
      7.80210      5.39607      1.54795        -0.000097      0.000033      0.000053
     10.47492      7.08856      8.16348        -0.000260      0.000205     -0.000176
     11.51818      8.43597     10.11087        -0.000299     -0.000307      0.000210
      6.49091      6.53892      4.44323        -0.000013     -0.000150      0.000278
      7.58238      8.44287      7.53686        -0.000328      0.000090     -0.000117
      2.27403      0.85126      5.51237         0.000279      0.000254      0.000465
      7.66545      1.15497      3.01563         0.000223      0.000134      0.000230
      3.64188      6.93579      2.53920        -0.000205      0.000063      0.000058
      8.54162      3.00492      6.53424         0.000230      0.000350      0.000003
     11.52645      2.35732      8.25459        -0.000249      0.000177      0.000244
      5.20279      8.52521      9.60207         0.000570     -0.000466      0.001063
     13.64453      7.15538      7.59334        -0.000275      0.000721      0.000365
     12.89351      8.81020      5.09599         0.000052      0.000046     -0.000092
      0.54002      0.85264      1.17350        -0.000018      0.000002      0.000041
      1.62139      2.26875      3.05993        -0.000353      0.000076      0.000354
     10.45369      8.67505      8.81823         0.000196      0.000260     -0.000251
      2.94528      3.79163      8.20030         0.000485      0.000112     -0.000166
      8.70538      3.04103      9.58464         0.000514     -0.000056     -0.000134
      5.22160      6.93714      8.94552        -0.000035     -0.000006     -0.000994
     10.08818      2.46832      1.66462         0.000128     -0.000215     -0.000485
      6.29035      6.08454      1.11223         0.000001      0.000156     -0.000065
     12.23494      5.48244      2.35310         0.000355      0.000230     -0.000026
      4.68782      0.72437      1.79964         0.000246     -0.000364     -0.000258
      5.40905      5.52323      5.26413         0.000182      0.000044     -0.000077
      7.34396      0.73695      4.63739        -0.000333      0.000006     -0.000123
      7.83317      8.93836      5.92705        -0.000217     -0.000336      0.000128
      9.49898      3.75031      5.32790        -0.000132     -0.000100     -0.000467
      8.21292      5.90726      7.97041         0.000271     -0.000058      0.000062
      8.85154      6.45293      3.59589        -0.000161      0.000073     -0.000039
     11.26917      5.92721     10.47255        -0.000088     -0.000056      0.000114
     11.82266      6.54232      6.04120         0.000019      0.000038      0.000012
      5.39354      4.01029     10.66374         0.000037     -0.000031     -0.000030
      6.24784      2.82617      7.11989         0.000274      0.000105     -0.000045
      6.74031      3.31292      2.56991        -0.000064     -0.000086     -0.000063
      3.35098      2.93487      4.49408         0.000143      0.000102      0.000028
      3.43763      0.91956      9.81085         0.001591     -0.000899     -0.000714
     11.80085      8.45793      0.93000         0.000210     -0.000395     -0.000916
      9.86410      0.88962      7.24775         0.001484      0.000064      0.000117
      5.28176      8.56125      3.43997        -0.002233      0.000645      0.000100
 -----------------------------------------------------------------------------------
    total drift:                                0.001277      0.006312     -0.000677
```

Strain 6 is ε₆ = 1.5%.

```
point 1
DAV:  32    -0.793106969580E+03   -0.25404E-05   -0.24952E-05  6856   0.884E-03
   1 F= -.79310697E+03 E0= -.79310697E+03  d E =-.499473E-11  mag=    28.0000
  in kB      -4.57141    -7.64256    -3.37463   -10.14953    -0.67727     0.85723
  largest force 394.4 meV/Å
point 2
DAV:  14    -0.793129636657E+03   -0.24014E-05   -0.27386E-05  7840   0.112E-02
   1 F= -.79312964E+03 E0= -.79312964E+03  d E =-.648599E-42  mag=    28.0000
  in kB      -5.59023    -5.36944    -3.62191    -3.74689    -0.50404    -1.13113
  largest force 35.5 meV/Å
point 3
DAV:  13    -0.793128956462E+03   -0.12979E-05   -0.11306E-05  7352   0.103E-02
   1 F= -.79312896E+03 E0= -.79312896E+03  d E =-.705126E-11  mag=    28.0000
  in kB      -5.05115    -4.60900    -3.14536    -3.82302    -1.09917    -1.19778
  largest force 57.4 meV/Å
point 4
DAV:  11    -0.793131473257E+03   -0.28507E-05   -0.26841E-05  8360   0.149E-02
   1 F= -.79313147E+03 E0= -.79313147E+03  d E =-.233475E-34  mag=    28.0000
  in kB      -5.15982    -4.94684    -3.09508    -4.31855    -0.85197    -0.96727
  largest force 24.9 meV/Å
point 5
DAV:  14    -0.793131234748E+03   -0.79237E-06   -0.81497E-06  6536   0.684E-03
   1 F= -.79313123E+03 E0= -.79313123E+03  d E =-.146624E-33  mag=    28.0000
  in kB      -5.33506    -4.95902    -3.25234    -4.37525    -0.84966    -1.11729
  largest force 21.1 meV/Å
point 6
DAV:  14    -0.793131810901E+03   -0.45714E-06   -0.44642E-06  6368   0.599E-03
   1 F= -.79313181E+03 E0= -.79313181E+03  d E =-.474921E-33  mag=    28.0000
  in kB      -5.31254    -5.11325    -3.26865    -4.22544    -0.80864    -1.02892
  largest force 7.8 meV/Å
point 7
DAV:  14    -0.793131749438E+03   -0.26434E-06   -0.27718E-06  6008   0.454E-03
   1 F= -.79313175E+03 E0= -.79313175E+03  d E =-.300789E-33  mag=    28.0000
  in kB      -5.30851    -5.00579    -3.31670    -4.23297    -0.77698    -1.07936
  largest force 10.9 meV/Å
point 8
DAV:  14    -0.793131833472E+03   -0.18212E-06   -0.17330E-06  5856   0.396E-03
   1 F= -.79313183E+03 E0= -.79313183E+03  d E =-.150624E-32  mag=    28.0000
  in kB      -5.31940    -5.06906    -3.27642    -4.23401    -0.79634    -1.04717
  largest force 3.4 meV/Å
point 9
DAV:  14    -0.793131828989E+03   -0.28864E-07   -0.32932E-07  5248   0.295E-03
   1 F= -.79313183E+03 E0= -.79313183E+03  d E =-.217117E-32  mag=    28.0000
  in kB      -5.29434    -5.07053    -3.29632    -4.23517    -0.79448    -1.04624
  largest force 6.5 meV/Å
point 10
DAV:  14    -0.793131836587E+03   -0.34146E-07   -0.33029E-07  5248   0.300E-03
   1 F= -.79313184E+03 E0= -.79313184E+03  d E =-.215279E-32  mag=    28.0000
  in kB      -5.30494    -5.07146    -3.29001    -4.23176    -0.79481    -1.04860
  largest force 4.4 meV/Å
point 11
DAV:  14    -0.793131836880E+03   -0.14385E-07   -0.14967E-07  5248   0.179E-03
   1 F= -.79313184E+03 E0= -.79313184E+03  d E =-.245778E-32  mag=    28.0000
  in kB      -5.30484    -5.07138    -3.28984    -4.23179    -0.79477    -1.04853
  largest force 2.6 meV/Å
```

The last point's cell, positions and forces are:

```
  volume of cell :      895.58
      direct lattice vectors                 reciprocal lattice vectors
     9.495689600  0.050024600  0.003772900     0.105575764 -0.049261922 -0.013352826
     4.111228900  8.807633100  0.012371500    -0.000597154  0.113825438 -0.006277636
     1.638134200  0.600698800 10.735981700    -0.000036414 -0.000113854  0.093156646

 POSITION                                       TOTAL-FORCE (eV/Angst)
 -----------------------------------------------------------------------------------
      7.37106      0.84925      7.75303         0.000258      0.000052      0.000122
      7.06104      2.18822      0.57522         0.000077      0.000017      0.000061
      7.26323      3.77307      9.21024        -0.000012      0.000255      0.000020
      3.13905      4.14348      6.56598         0.000017     -0.000021     -0.000055
      4.72484      1.64176      6.02332         0.000185     -0.000015      0.000207
      4.45021      6.07421     10.11958        -0.000119      0.000225      0.000226
      5.45156      4.68011      1.12520        -0.000007      0.000065      0.000193
      4.70551      2.22112      2.72798         0.000032     -0.000208      0.000288
      3.79569      1.24644      0.46136         0.000095      0.000232      0.000073
      4.57349      3.14867      8.66447         0.000094      0.000368     -0.000042
      5.49404      4.09611      4.42282        -0.000010     -0.000013      0.000137
      6.39210      5.08359      6.68563         0.000404      0.000128     -0.000142
     11.04738      3.29751      0.53250         0.000037      0.000166      0.000038
     11.99215      5.14588      4.05729         0.000186      0.000022      0.000111
     10.79516      6.26870      1.95651        -0.000288     -0.000193      0.000274
      8.24426      7.21813     10.29049         0.000311      0.000277      0.000046
      9.72594      4.52227      9.53359         0.000076     -0.000047      0.000029
      7.75367      8.55165      2.67359        -0.000294      0.000130      0.000006
     10.59263      8.16639      4.58497        -0.000123      0.000162      0.000197
      9.64561      5.46143      5.94973         0.000073      0.000013      0.000132
      8.56074      4.03813      4.06410        -0.000391      0.000109      0.000410
      7.85028      5.44970      1.62490         0.000077     -0.000016      0.000205
     10.59600      7.17277      8.24613        -0.000054      0.000150     -0.000144
     11.65343      8.51741     10.19573        -0.000208     -0.000025     -0.000005
      6.55963      6.57283      4.47784        -0.000386      0.000278     -0.000309
      7.67973      8.49476      7.58550        -0.000263     -0.000005      0.000220
      2.32729      0.87426      5.51022         0.000519      0.000235     -0.000261
      7.69446      1.22122      3.08151         0.000186      0.000074     -0.000027
      3.70032      6.96063      2.56427        -0.000165      0.000228     -0.000221
      8.62824      3.07538      6.60404         0.000347     -0.000274      0.000143
     11.61362      2.44114      8.33117         0.000331      0.000118      0.000167
      5.33334      8.55965      9.63726         0.000325      0.000102      0.000304
     13.76090      7.26349      7.69761        -0.000128     -0.000136      0.000270
     12.99599      8.90616      5.19713        -0.000005     -0.000098      0.000198
     10.04245      0.90395      1.18314         0.000019      0.000061     -0.000034
      1.64356      2.27374      3.06166        -0.000168      0.000183      0.000151
     10.58728      8.75874      8.90489        -0.000084     -0.000122      0.000049
      3.03288      3.80570      8.22309        -0.000061     -0.000039      0.000051
      8.80340      3.11506      9.65044        -0.000030     -0.000024     -0.000024
      5.33970      6.97208      8.97686        -0.000205     -0.000026     -0.000251
     10.10406      2.54247      1.74422         0.000107     -0.000196     -0.000318
      6.34216      6.13787      1.16790        -0.000331      0.000094     -0.000122
     12.30191      5.57380      2.43498        -0.000084     -0.000050     -0.000019
      4.70214      0.77305      1.82779        -0.000105     -0.000051      0.000081
      5.49478      5.55057      5.31247        -0.000079     -0.000107      0.000360
      7.37719      0.79316      4.70284        -0.000172      0.000108     -0.000121
      7.94805      8.99116      5.97786        -0.000050      0.000172     -0.000061
      9.58288      3.82369      5.39522         0.000003     -0.000003     -0.000255
      8.32054      5.97198      8.03586         0.000290      0.000082      0.000186
      8.93334      6.52412      3.67090        -0.000160      0.000163      0.000223
     11.38175      6.01258     10.56183        -0.000082      0.000143      0.000201
     11.92628      6.63160      6.12953         0.000147      0.000039      0.000037
      5.50040      4.05208     10.71245        -0.000123     -0.000055      0.000084
      6.32695      2.87239      7.15884        -0.000009      0.000072      0.000017
      6.78992      3.37081      2.62174        -0.000067     -0.000029      0.000082
      3.40158      2.95257      4.51858         0.000116     -0.000095      0.000045
      3.51536      0.94360      9.83446         0.001238     -0.001979     -0.001044
     11.86305      8.54574      1.01863        -0.000195      0.001849     -0.001410
      9.93783      0.96392      7.31774        -0.000031     -0.001000      0.000345
      5.36450      8.59688      3.47181        -0.001061     -0.001542     -0.001126
 -----------------------------------------------------------------------------------
    total drift:                                0.000934      0.002133      0.002165
```

Strain 6 reversed is ε₆ = −1.5%.

```
point 1
DAV:  32    -0.793106835718E+03   -0.26435E-05   -0.26298E-05  6824   0.883E-03
   1 F= -.79310684E+03 E0= -.79310684E+03  d E =-.230137E-15  mag=    28.0000
  in kB      -0.76401     2.47606    -2.24201    10.28174     0.60685    -0.79418
  largest force 406.2 meV/Å
point 2
DAV:  15    -0.793129425707E+03   -0.24183E-05   -0.23733E-05  7624   0.982E-03
   1 F= -.79312943E+03 E0= -.79312943E+03  d E =-.641228E-13  mag=    28.0000
  in kB      -0.25351    -0.23559    -2.36651     3.66739     0.66075     1.17949
  largest force 43.5 meV/Å
point 3
DAV:  14    -0.793130546609E+03   -0.16272E-05   -0.19860E-05  7520   0.976E-03
   1 F= -.79313055E+03 E0= -.79313055E+03  d E =-.187565E-11  mag=    28.0000
  in kB      -0.39593    -0.52163    -2.44083     3.89516     0.95491     1.26261
  largest force 48.5 meV/Å
point 4
DAV:  14    -0.793131802214E+03   -0.17232E-05   -0.17221E-05  6784   0.818E-03
   1 F= -.79313180E+03 E0= -.79313180E+03  d E =-.229713E-43  mag=    28.0000
  in kB      -0.48077    -0.58096    -2.49925     4.35020     0.78606     1.07832
  largest force 16.8 meV/Å
point 5
DAV:  14    -0.793131844784E+03   -0.85463E-06   -0.83453E-06  6432   0.701E-03
   1 F= -.79313184E+03 E0= -.79313184E+03  d E =-.831505E-42  mag=    28.0000
  in kB      -0.42283    -0.48067    -2.40663     4.28015     0.81578     1.06204
  largest force 17.2 meV/Å
point 6
DAV:  14    -0.793132078065E+03   -0.31385E-06   -0.32818E-06  6208   0.525E-03
   1 F= -.79313208E+03 E0= -.79313208E+03  d E =-.132385E-37  mag=    28.0000
  in kB      -0.46103    -0.41501    -2.43051     4.19673     0.84571     1.09305
  largest force 7.8 meV/Å
point 7
DAV:  14    -0.793132044034E+03   -0.28294E-06   -0.28329E-06  6216   0.528E-03
   1 F= -.79313204E+03 E0= -.79313204E+03  d E =-.231828E-34  mag=    28.0000
  in kB      -0.44676    -0.54957    -2.49098     4.22608     0.80930     1.12718
  largest force 9.2 meV/Å
point 8
DAV:  14    -0.793132182933E+03   -0.11647E-06   -0.11956E-06  5952   0.381E-03
   1 F= -.79313218E+03 E0= -.79313218E+03  d E =-.157863E-11  mag=    28.0000
  in kB      -0.43874    -0.49346    -2.45983     4.23246     0.82770     1.09417
  largest force 5.9 meV/Å
point 9
DAV:  14    -0.793132165780E+03   -0.96974E-07   -0.87546E-07  5760   0.363E-03
   1 F= -.79313217E+03 E0= -.79313217E+03  d E =-.938508E-11  mag=    28.0000
  in kB      -0.47608    -0.50617    -2.42838     4.23435     0.81923     1.09841
  largest force 6.6 meV/Å
point 10
DAV:  14    -0.793132182836E+03   -0.65891E-07   -0.67888E-07  5672   0.324E-03
   1 F= -.79313218E+03 E0= -.79313218E+03  d E =-.175053E-37  mag=    28.0000
  in kB      -0.45668    -0.48421    -2.46909     4.23092     0.82600     1.08775
  largest force 5.4 meV/Å
point 11
DAV:  14    -0.793132183202E+03   -0.20227E-07   -0.19030E-07  5248   0.199E-03
   1 F= -.79313218E+03 E0= -.79313218E+03  d E =-.405973E-37  mag=    28.0000
  in kB      -0.45773    -0.48511    -2.47012     4.23098     0.82593     1.08787
  largest force 3.7 meV/Å
```

The last point's cell, positions and forces are:

```
  volume of cell :      895.58
      direct lattice vectors                 reciprocal lattice vectors
     9.496007600 -0.092413200  0.003772900     0.104848671 -0.047683739 -0.013352826
     3.979569500  8.746952100  0.012371500     0.001110257  0.113829287 -0.006277636
     1.629307600  0.576193000 10.735981700    -0.000038126 -0.000114413  0.093156646

 POSITION                                       TOTAL-FORCE (eV/Angst)
 -----------------------------------------------------------------------------------
      7.35126      0.73587      7.75642         0.000007     -0.000425      0.000081
      7.05770      2.08959      0.56951         0.000141      0.000794      0.000186
      7.21093      3.64103      9.21561        -0.000252      0.000401      0.000185
      3.04831      4.08976      6.57125        -0.000258     -0.000282     -0.000098
      4.71937      1.60321      6.00840        -0.000048     -0.000161      0.000007
      4.36802      6.01181     10.11807        -0.000586      0.000245     -0.000787
      5.36321      4.56720      1.14105        -0.000489      0.000644      0.000236
      4.69499      2.11932      2.75293         0.000353     -0.000150      0.000695
      3.78262      1.19409      0.46221        -0.000070      0.000538      0.000041
      4.52323      3.10451      8.65929         0.000324      0.000227     -0.000406
      5.40969      4.04681      4.39643         0.000396      0.000098      0.000509
      6.31200      4.98239      6.68437         0.000036      0.000169     -0.000122
     11.01172      3.14089      0.53817        -0.000523     -0.000397     -0.000325
     11.92695      4.97417      4.06534         0.000768      0.000259      0.000573
     10.69913      6.08936      1.97267        -0.000830     -0.000263      0.000089
      8.09817      7.08924     10.29016         0.001308     -0.001249      0.000899
      9.67163      4.38385      9.49282         0.000199     -0.000595     -0.000853
      7.62073      8.40513      2.64992         0.000123     -0.000200     -0.000222
     10.46008      7.99323      4.60815        -0.000193      0.000297      0.000804
      9.55226      5.32550      5.94056        -0.000067      0.000010     -0.000265
      8.48092      3.90397      4.05515         0.000087     -0.000188     -0.000119
      7.76301      5.33767      1.59952        -0.000393     -0.000373      0.000200
     10.48855      6.99842      8.25629         0.000085     -0.000152      0.000129
     11.53121      8.34701     10.20266         0.000229      0.000015     -0.000008
      6.46765      6.50709      4.50196        -0.000776     -0.000044     -0.000303
      7.59114      8.38529      7.58485         0.000163     -0.000030     -0.000566
      2.32081      0.83484      5.53590        -0.000132      0.000133      0.000381
      7.66611      1.09874      3.07345        -0.000871     -0.000258     -0.000359
      3.60822      6.92076      2.54076        -0.000992      0.000869     -0.001567
      8.57110      2.93677      6.59802        -0.000041      0.000118      0.000106
     11.56577      2.26057      8.37255         0.000778     -0.000728      0.000235
      5.20633      8.49731      9.62718         0.000033     -0.000598     -0.000047
     13.64760      7.05397      7.69237         0.000838      0.000444     -0.000476
     12.86763      8.73059      5.18053         0.000328     -0.000233     -0.000618
      0.54749      0.83697      1.18796        -0.000292     -0.000131      0.000752
      1.62900      2.25630      3.07043         0.000406      0.000089     -0.000179
     10.45476      8.58054      8.91712        -0.000003      0.000383     -0.000635
      2.97973      3.76760      8.23347        -0.001034      0.000087      0.000014
      8.75402      2.97689      9.63990        -0.000084     -0.000159      0.000209
      5.23762      6.91312      8.96537        -0.000476     -0.000363      0.001102
     10.08321      2.37907      1.75475         0.000041      0.000662      0.000401
      6.24664      6.03012      1.17157        -0.000766      0.000204     -0.000918
     12.20982      5.39040      2.43699        -0.000156     -0.000417      0.000356
      4.69780      0.69829      1.81544         0.000057     -0.000469      0.000046
      5.40562      5.47352      5.32489         0.000058     -0.000294      0.000019
      7.37619      0.68181      4.70096        -0.000169     -0.000291      0.000318
      7.81826      8.88656      5.97359         0.000481     -0.000188      0.000337
      9.51038      3.69184      5.38387         0.000125     -0.000072      0.000441
      8.22613      5.84511      8.03878         0.000199     -0.000123     -0.000302
      8.81882      6.39290      3.66357         0.000125      0.000073      0.000308
     11.31179      5.83281     10.56155        -0.000265      0.000060      0.000001
     11.82232      6.45165      6.12788         0.000103     -0.000089      0.000057
      5.43429      3.97763     10.70124        -0.000236      0.000035      0.000004
      6.29051      2.76928      7.17114        -0.000284     -0.000096      0.000078
      6.73823      3.26098      2.61781        -0.000296      0.000058      0.000001
      3.35962      2.91057      4.52188        -0.000067      0.000128     -0.000172
      3.50790      0.89288      9.83018         0.000741      0.000059      0.001285
     11.74200      8.37048      1.02080        -0.001367      0.001177      0.000700
      9.90551      0.82420      7.31832         0.003568      0.001101     -0.000182
      5.25466      8.51538      3.47892        -0.000085     -0.000361     -0.002256
 -----------------------------------------------------------------------------------
    total drift:                                0.000647      0.008543      0.001085
```

### From the stresses to their changes

With a finite basis, VASP's normal stresses carry an offset, which its energies don't, and which falls as one over the volume. It can be read from any strain that changes the volume, provided that both its cells settled and stayed in the same state. Between the two signs, Simpson's rule gives the work per volume as (σ₊ + 4σ₀ + σ₋)·ε/3, and the excess of that over the rise in energy per volume, divided by the change in relative volume, is the offset.

| strain | work (MPa) | rise in energy (MPa) | change in relative volume | offset (GPa) |
| --- | --- | --- | --- | --- |
| 1 | 5.62 | -0.29 | 0.020 | 0.295 |
| 2 | 5.62 | -0.23 | 0.020 | 0.293 |
| 3 | 5.70 | -0.29 | 0.020 | 0.300 |

Their median, 0.295 GPa, times the unstrained volume over the cell's own, is taken off every normal stress from here on. The values span 0.007 GPa. That leaves the unstrained cell with a stress of -0.003 -0.007 -0.003 0.000 -0.001 0.003 GPa.

Strain 1. Less the offset, the relaxed stress is 1.023 0.388 0.458 0.049 0.054 0.159 GPa, and the opposite strain's -1.096 -0.430 -0.506 -0.049 -0.044 -0.166. Half their difference is 1.059 0.409 0.482 0.049 0.049 0.163 GPa. From the first points, with the atoms clamped, it is 2.002 0.758 0.778 -0.105 0.169 0.127 GPa. The atoms relaxed away from where the strain put them. Taking half the difference between the two signs, the root mean square and the largest shift of each element are, in mÅ: O 15.6 and 30.5; Se 12.6 and 17.9; Sr 12.1 and 17.1; Cd 8.6 and 10.4; Eu 12.6 and 17.8.

Strain 2. Less the offset, the relaxed stress is 0.393 0.958 0.527 -0.160 0.052 0.156 GPa, and the opposite strain's -0.427 -1.013 -0.573 0.177 -0.054 -0.151. Half their difference is 0.410 0.986 0.550 -0.168 0.053 0.153 GPa. From the first points, with the atoms clamped, it is 0.758 2.248 0.851 -0.099 0.055 0.337 GPa. The atoms relaxed away from where the strain put them. Taking half the difference between the two signs, the root mean square and the largest shift of each element are, in mÅ: O 17.7 and 33.0; Se 17.8 and 25.3; Sr 12.3 and 17.0; Cd 9.5 and 11.8; Eu 11.9 and 16.4.

Strain 3. Less the offset, the relaxed stress is 0.463 0.524 1.011 -0.029 0.113 0.032 GPa, and the opposite strain's -0.498 -0.576 -1.060 0.020 -0.115 -0.024. Half their difference is 0.480 0.550 1.035 -0.024 0.114 0.028 GPa. From the first points, with the atoms clamped, it is 0.778 0.851 2.291 -0.221 0.138 0.038 GPa. The atoms relaxed away from where the strain put them. Taking half the difference between the two signs, the root mean square and the largest shift of each element are, in mÅ: O 13.6 and 30.1; Se 11.7 and 15.3; Sr 7.3 and 10.7; Cd 11.7 and 14.9; Eu 7.6 and 11.2.

Strain 4. Less the offset, the relaxed stress is 0.064 -0.274 -0.048 0.618 0.041 0.084 GPa, and the opposite strain's -0.085 0.230 0.020 -0.610 -0.039 -0.078. Half their difference is 0.074 -0.252 -0.034 0.614 0.040 0.081 GPa. From the first points, with the atoms clamped, it is -0.157 -0.148 -0.331 1.131 0.038 0.064 GPa. The atoms relaxed away from where the strain put them. Taking half the difference between the two signs, the root mean square and the largest shift of each element are, in mÅ: O 11.9 and 20.5; Se 7.9 and 12.4; Sr 9.6 and 12.5; Cd 6.0 and 7.6; Eu 10.1 and 13.3.

Strain 5. Less the offset, the relaxed stress is 0.054 0.060 0.160 0.039 0.500 0.106 GPa, and the opposite strain's -0.093 -0.098 -0.185 -0.039 -0.507 -0.107. Half their difference is 0.073 0.079 0.172 0.039 0.503 0.107 GPa. From the first points, with the atoms clamped, it is 0.253 0.082 0.206 0.038 1.109 -0.083 GPa. The atoms relaxed away from where the strain put them. Taking half the difference between the two signs, the root mean square and the largest shift of each element are, in mÅ: O 10.6 and 18.0; Se 13.1 and 17.8; Sr 6.4 and 8.1; Cd 7.0 and 9.2; Eu 6.5 and 8.0.

Strain 6. Less the offset, the relaxed stress is 0.235 0.212 0.034 0.079 0.105 0.423 GPa, and the opposite strain's -0.250 -0.247 -0.048 -0.083 -0.109 -0.423. Half their difference is 0.242 0.229 0.041 0.081 0.107 0.423 GPa. From the first points, with the atoms clamped, it is 0.190 0.506 0.057 0.064 -0.083 1.022 GPa. The atoms relaxed away from where the strain put them. Taking half the difference between the two signs, the root mean square and the largest shift of each element are, in mÅ: O 14.2 and 23.9; Se 8.6 and 11.9; Sr 7.5 and 10.6; Cd 6.4 and 8.0; Eu 7.7 and 10.5.

### Checks

The energies give a second estimate of each strain's stiffness, ε·Cε/|ε|², which owes nothing to the stresses. It can be much noisier, since the number of plane waves changes in steps with the cell, and so is only a check against gross errors. The sag is the work done on a cell, by the trapezoid rule, less its rise in energy, as a mean over the two signs. It is near zero if the response is linear, and large if the atoms or electrons fell into another state.

| strain | stiffness from the stresses (GPa) | from the energies (GPa) | mean sag (meV/atom) | largest shift of an atom (mÅ) | largest stress that the fit misses (GPa) |
| --- | --- | --- | --- | --- | --- |
| 1 | 105.9 | 104.6 | 0.006 | 32.1 | 0.001 |
| 2 | 98.6 | 98.6 | 0.000 | 34.6 | 0.001 |
| 3 | 103.5 | 104.1 | -0.003 | 30.8 | 0.001 |
| 4 | 40.9 | 40.3 | 0.006 | 21.8 | 0.001 |
| 5 | 33.6 | 33.7 | -0.002 | 19.4 | 0.000 |
| 6 | 28.2 | 27.8 | 0.004 | 25.9 | 0.000 |

To test the k-mesh, strain 1's relaxed cells were calculated again on a 3×3×3 mesh, without relaxing further. Less the offset, the stress came out, in GPa, as:

```
strain 1          1.0216 0.3868 0.4573 0.0490 0.0535 0.1594
strain 1 reversed -1.0973 -0.4308 -0.5072 -0.0489 -0.0438 -0.1658
```

Divided by the strain's smallest component, 1%, the change in half their difference moves a constant by at most 0.01 GPa.

To test the strain's size, strain 6 was repeated at half of it.

For ε₆ = 0.75%, the points were:

```
point 1
DAV:  32    -0.793139059639E+03   -0.20495E-05   -0.25054E-05  6808   0.851E-03
   1 F= -.79313906E+03 E0= -.79313906E+03  d E =-.649232E-38  mag=    28.0000
  in kB      -3.82123    -5.34526    -3.18917    -5.11352    -0.33354     0.42694
  largest force 198.5 meV/Å
point 2
DAV:  11    -0.793144773880E+03   -0.28122E-05   -0.25840E-05  8320   0.132E-02
   1 F= -.79314477E+03 E0= -.79314477E+03  d E =-.487631E-11  mag=    28.0000
  in kB      -4.21950    -4.10596    -3.24885    -1.92209    -0.27809    -0.55614
  largest force 19.6 meV/Å
point 3
DAV:  11    -0.793144181900E+03   -0.22725E-05   -0.20220E-05  7760   0.106E-02
   1 F= -.79314418E+03 E0= -.79314418E+03  d E =-.977983E-36  mag=    28.0000
  in kB      -4.00921    -3.66011    -3.00313    -1.94561    -0.60105    -0.65782
  largest force 33.9 meV/Å
point 4
DAV:  11    -0.793145089551E+03   -0.21576E-05   -0.20188E-05  7264   0.116E-02
   1 F= -.79314509E+03 E0= -.79314509E+03  d E =-.523262E-34  mag=    28.0000
  in kB      -4.02978    -3.91130    -2.99045    -2.26382    -0.46167    -0.46991
  largest force 17.4 meV/Å
point 5
DAV:  14    -0.793144970233E+03   -0.67338E-06   -0.66845E-06  6296   0.628E-03
   1 F= -.79314497E+03 E0= -.79314497E+03  d E =-.275156E-33  mag=    28.0000
  in kB      -4.10056    -3.88770    -3.09824    -2.30588    -0.45625    -0.57227
  largest force 15.8 meV/Å
point 6
DAV:  14    -0.793145249087E+03   -0.36051E-06   -0.34318E-06  6040   0.532E-03
   1 F= -.79314525E+03 E0= -.79314525E+03  d E =-.127536E-32  mag=    28.0000
  in kB      -4.12803    -4.03550    -3.10757    -2.15553    -0.43510    -0.52563
  largest force 6.0 meV/Å
point 7
DAV:  14    -0.793145221421E+03   -0.21484E-06   -0.21771E-06  6008   0.472E-03
   1 F= -.79314522E+03 E0= -.79314522E+03  d E =-.122025E-32  mag=    28.0000
  in kB      -4.09120    -3.92006    -3.13032    -2.14184    -0.38996    -0.54288
  largest force 8.1 meV/Å
point 8
DAV:  14    -0.793145280210E+03   -0.90382E-07   -0.77603E-07  5568   0.355E-03
   1 F= -.79314528E+03 E0= -.79314528E+03  d E =-.516736E-32  mag=    28.0000
  in kB      -4.11939    -3.98039    -3.11361    -2.16018    -0.41354    -0.53342
  largest force 4.7 meV/Å
point 9
DAV:  14    -0.793145281912E+03   -0.31541E-07   -0.34761E-07  5248   0.309E-03
   1 F= -.79314528E+03 E0= -.79314528E+03  d E =-.970865E-32  mag=    28.0000
  in kB      -4.11754    -3.99021    -3.12492    -2.15262    -0.40863    -0.52440
  largest force 6.2 meV/Å
point 10
DAV:  32    -0.793145275820E+03   -0.20723E-05   -0.22897E-05  6872   0.862E-03
   1 F= -.79314528E+03 E0= -.79314528E+03  d E =-.113087E-11  mag=    28.0000
  in kB      -4.11792    -3.97938    -3.11110    -2.16018    -0.41373    -0.53419
  largest force 2.4 meV/Å
point 11
DAV:  14    -0.793145279604E+03   -0.50153E-07   -0.60461E-07  5632   0.424E-03
   1 F= -.79314528E+03 E0= -.79314528E+03  d E =-.553127E-36  mag=    28.0000
  in kB      -4.11991    -3.98133    -3.11366    -2.15987    -0.41366    -0.53349
  largest force 2.4 meV/Å
```

For ε₆ = −0.75%, the points were:

```
point 1
DAV:  32    -0.793139077827E+03   -0.23973E-05   -0.25991E-05  6904   0.866E-03
   1 F= -.79313908E+03 E0= -.79313908E+03  d E =-.756030E-13  mag=    28.0000
  in kB      -1.91210    -0.28290    -2.61782     5.10266     0.30905    -0.39844
  largest force 201.4 meV/Å
point 2
DAV:  12    -0.793144777573E+03   -0.29264E-05   -0.29596E-05  7936   0.115E-02
   1 F= -.79314478E+03 E0= -.79314478E+03  d E =-.939769E-37  mag=    28.0000
  in kB      -1.57907    -1.55645    -2.64039     1.83549     0.30317     0.57325
  largest force 23.1 meV/Å
point 3
DAV:  14    -0.793144304875E+03   -0.24174E-05   -0.24413E-05  6976   0.888E-03
   1 F= -.79314430E+03 E0= -.79314430E+03  d E =-.250023E-34  mag=    28.0000
  in kB      -1.72051    -1.96617    -2.69310     1.82456     0.53088     0.73222
  largest force 38.8 meV/Å
point 4
DAV:  13    -0.793145321478E+03   -0.26247E-05   -0.25942E-05  6936   0.106E-02
   1 F= -.79314532E+03 E0= -.79314532E+03  d E =-.465318E-35  mag=    28.0000
  in kB      -1.73185    -1.68639    -2.72863     2.15579     0.40786     0.51629
  largest force 14.1 meV/Å
point 5
DAV:  14    -0.793145013686E+03   -0.91563E-06   -0.90863E-06  6272   0.712E-03
   1 F= -.79314501E+03 E0= -.79314501E+03  d E =-.972415E-35  mag=    28.0000
  in kB      -1.71563    -1.83302    -2.67180     2.22072     0.44043     0.60454
  largest force 16.7 meV/Å
point 6
DAV:  14    -0.793145389248E+03   -0.55662E-06   -0.56764E-06  6136   0.570E-03
   1 F= -.79314539E+03 E0= -.79314539E+03  d E =-.124829E-34  mag=    28.0000
  in kB      -1.70166    -1.69058    -2.69944     2.11064     0.41990     0.54632
  largest force 3.4 meV/Å
point 7
DAV:  14    -0.793145310127E+03   -0.12721E-06   -0.12565E-06  5800   0.399E-03
   1 F= -.79314531E+03 E0= -.79314531E+03  d E =-.139659E-34  mag=    28.0000
  in kB      -1.70584    -1.78253    -2.67782     2.10738     0.38629     0.58160
  largest force 11.6 meV/Å
point 8
DAV:  14    -0.793145389035E+03   -0.81272E-07   -0.85540E-07  5584   0.343E-03
   1 F= -.79314539E+03 E0= -.79314539E+03  d E =-.900642E-35  mag=    28.0000
  in kB      -1.69470    -1.72380    -2.69778     2.10962     0.41229     0.56360
  largest force 3.5 meV/Å
point 9
DAV:  14    -0.793145390018E+03   -0.39821E-07   -0.40074E-07  5280   0.311E-03
   1 F= -.79314539E+03 E0= -.79314539E+03  d E =-.141885E-34  mag=    28.0000
  in kB      -1.72515    -1.71063    -2.68744     2.09920     0.40234     0.54931
  largest force 4.0 meV/Å
point 10
DAV:  14    -0.793145390393E+03   -0.19063E-07   -0.18467E-07  5248   0.203E-03
   1 F= -.79314539E+03 E0= -.79314539E+03  d E =-.143297E-34  mag=    28.0000
  in kB      -1.72456    -1.71008    -2.68684     2.09925     0.40242     0.54945
  largest force 3.3 meV/Å
```

Less the offset, the relaxed stress is 0.117 0.103 0.016 0.041 0.053 0.216 GPa, and the opposite strain's -0.123 -0.124 -0.027 -0.040 -0.055 -0.210. Half their difference is 0.120 0.114 0.021 0.041 0.054 0.213 GPa. Doubled, that is 0.240 0.227 0.043 0.082 0.108 0.426 GPa, against the whole strain's 0.242 0.229 0.041 0.081 0.107 0.423. The difference has a part of 0.0011 GPa that is common to the three normal stresses, and at most 0.0028 GPa besides. The first is read as noise in the pressure, which any strain would have, and over a normal strain of 1% it is 0.11 GPa in a constant. The second holds noise as well as any curvature, and over the whole strain's smallest component, 1.5%, it is 0.19 GPa.

### The tensor

A least-squares fit of a tensor with the crystal's symmetry to all these stresses has 15 to spare. It leaves at most 0.12 GPa unexplained in a constant, and a standard deviation of 0.07 GPa. With the atoms relaxed it is, in GPa:

```
   105.9     41.0     48.1      4.9      4.9     16.2
    41.0     98.6     55.0    -16.8      5.3     15.3
    48.1     55.0    103.5     -2.3     11.5      2.7
     4.9    -16.8     -2.3     40.9      2.6      5.4
     4.9      5.3     11.5      2.6     33.6      7.1
    16.2     15.3      2.7      5.4      7.1     28.2
```

With the atoms clamped it is:

```
   200.2     75.8     77.8    -10.5     16.9     12.7
    75.8    224.8     85.1     -9.8      5.5     33.7
    77.8     85.1    229.1    -22.1     13.8      3.8
   -10.5     -9.8    -22.1     75.4      2.5      4.3
    16.9      5.5     13.8      2.5     73.9     -5.5
    12.7     33.7      3.8      4.3     -5.5     68.1
```

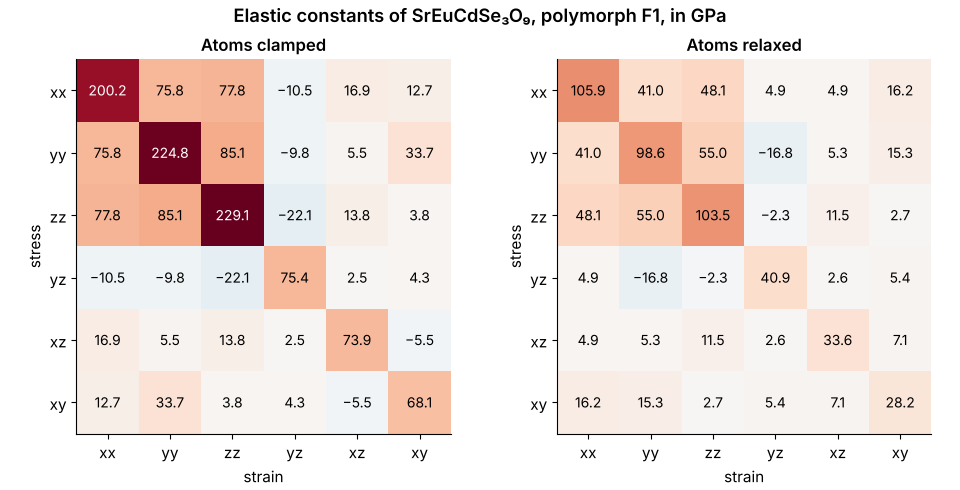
The elastic constants of polymorph F1 in GPa, with the atoms carried along by the strain (left) and after they relax (right). The atoms' own relaxation lowers the six diagonal constants by 46 to 59%.

The error bar of a constant is taken as the root of the summed squares of the fit's scatter, the change with the mesh and the change with the size of the strain, which is √(0.07² + 0.01² + 0.19²) = 0.20 GPa. A constant with an index of 1, 2 or 3 also has the noise in the pressure, which makes √(0.20² + 0.11²) = 0.23 GPa. It covers those alone, as far as the runs here test them. It leaves out the cutoff, the Fourier grids, the limit on forces, the stress left in the unstrained cell, the functional's error and the effect of temperature.

A crystal is mechanically stable if every strain costs energy, which needs all six eigenvalues to be positive in Kelvin's form, where each shear's row and column is multiplied by √2. They are 25.7, 48.1, 63.5, 68.7, 99.8 and 207.6 GPa. It is mechanically stable, since the tensor's least eigenvalue is 25.7 GPa, for a strain in the proportions ε₁ = −0.17, ε₂ = −0.58, ε₃ = 0.53, ε₄ = −0.43, ε₅ = −0.39, ε₆ = 1. This tests uniform strains only. The atoms relax within each strained cell's own size and symmetry, so an unstable vibration need not show.

### A polycrystal's moduli

The compliance is the tensor's inverse. In 1/TPa it is:

```
   13.63    -2.29    -5.19    -2.18     1.61    -6.07
   -2.29    18.99    -8.76     8.83     1.82   -10.28
   -5.19    -8.76    17.02    -2.73    -5.14     7.89
   -2.18     8.83    -2.73    29.36    -0.60    -8.75
    1.61     1.82    -5.14    -0.60    33.13    -9.65
   -6.07   -10.28     7.89    -8.75    -9.65    47.85
```

Voigt's bound gives every grain the same strain. With A = C₁₁ + C₂₂ + C₃₃ = 308.1, B = C₁₂ + C₁₃ + C₂₃ = 144.1 and D = C₄₄ + C₅₅ + C₆₆ = 102.7 GPa, the bulk modulus is (A + 2B)/9 = 66.2 GPa and the shear modulus (A − B + 3D)/15 = 31.5 GPa. Reuss's bound gives every grain the same stress. The same sums of the compliance are A′ = 49.64, B′ = -16.23 and D′ = 110.35 per TPa, so the bulk modulus is 1/(A′ + 2B′) = 58.2 GPa and the shear modulus 15/(4A′ − 4B′ + 3D′) = 25.2 GPa.

Hill's means of the two bounds are K = 62.2 GPa and G = 28.3 GPa. Young's modulus is then 9KG/(3K + G) = 73.8 GPa, and Poisson's ratio (3K − 2G)/(6K + 2G) = 0.302. The universal index of anisotropy comes from the ratios of the bounds, as 5 × 31.470/25.229 + 66.248/58.210 − 6 = 1.37, where an isotropic solid has 0.

Pugh's ratio K/G is 2.20. The larger it is, the more easily the crystal shears for its resistance to compression.

### How it depends on direction

Written with four indices, C_ijkl is the entry of Voigt's matrix, and S_ijkl is that of the compliance above, halved for each of its two pairs of indices that is a shear. Along a unit vector n, Young's modulus is 1/(S_ijkl n_i n_j n_k n_l), and the linear compressibility, by which a pressure shortens that direction, is S_ijkk n_i n_j. The shear modulus and Poisson's ratio also depend on a second direction at right angles, so the table has their ranges. The squares of the three sound speeds are the eigenvalues of C_ijkl n_j n_l over the density. The directions are those of the conventional cell.

| direction | Young's modulus (GPa) | linear compressibility (1/TPa) | shear modulus (GPa) | Poisson's ratio | sound speeds (km/s) |
| --- | --- | --- | --- | --- | --- |
| [1 0 0] | 73.2 | 6.18 | 19.0 to 35.2 | 0.14 to 0.41 | 2.00, 2.58, 4.49 |
| [0 1 0] | 81.0 | 4.42 | 18.1 to 49.4 | 0.16 to 0.48 | 1.96, 3.02, 4.76 |
| [0 0 1] | 66.5 | 3.05 | 27.2 to 34.5 | 0.15 to 0.64 | 2.29, 2.78, 4.56 |
| [1 1 0] | 93.0 | 2.83 | 27.9 to 31.8 | 0.24 to 0.50 | 2.32, 2.62, 4.93 |
| [1 −1 0] | 36.0 | 11.24 | 24.3 to 38.8 | 0.08 to 0.51 | 2.12, 2.58, 3.75 |
| [1 0 1] | 88.6 | 3.70 | 22.2 to 39.2 | 0.28 to 0.39 | 2.12, 2.72, 4.91 |
| [1 0 −1] | 62.1 | 5.35 | 19.1 to 30.6 | 0.19 to 0.48 | 2.29, 2.39, 4.10 |
| [0 1 1] | 98.5 | 4.63 | 21.7 to 31.4 | 0.17 to 0.37 | 2.07, 2.40, 4.97 |
| [0 1 −1] | 77.4 | 2.42 | 20.1 to 31.0 | 0.17 to 0.64 | 2.11, 2.40, 4.91 |
| [1 1 1] | 120.9 | 3.19 | 24.4 to 32.1 | 0.23 to 0.38 | 2.12, 2.44, 5.20 |
| [1 1 −1] | 59.0 | 2.50 | 29.1 to 37.9 | 0.12 to 0.73 | 2.39, 2.74, 4.49 |
| [1 −1 1] | 84.5 | 5.22 | 14.6 to 37.3 | 0.19 to 0.37 | 1.71, 2.73, 4.75 |
| [1 −1 −1] | 62.8 | 8.77 | 15.0 to 34.5 | 0.13 to 0.32 | 1.74, 2.57, 4.08 |

Over all directions, given as Cartesian unit vectors, Young's modulus runs from 35.3 GPa along (-0.53, 0.84, 0.10) to 122.2 GPa along (0.68, 0.49, 0.55), and the linear compressibility runs from 2.10 per TPa along (-0.41, -0.54, 0.73) to 11.86 per TPa along (-0.60, 0.76, 0.23). The shear modulus runs from 13.1 to 49.5 GPa, and Poisson's ratio from 0.07 to 0.75.

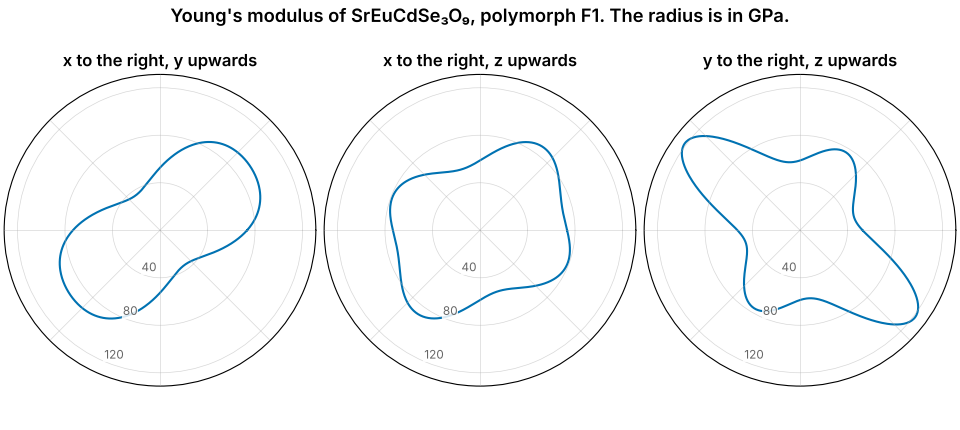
Young's modulus of polymorph F1 along each direction in the three Cartesian planes. An isotropic solid would give three equal circles. Over all directions, in these planes or not, it runs from 35.3 to 122.2 GPa.

### Sound and the Debye temperature

With the standard atomic masses, the cell's 2931.61 u in 895.63 Å³ make a density ρ of 5.435 g/cm³. In a polycrystal the longitudinal speed is √((K + 4G/3)/ρ) = 4.290 km/s and the transverse √(G/ρ) = 2.284 km/s. With these as v_l and v_t, Debye's mean speed is v = [(2/v_t³ + 1/v_l³)/3]^(−1/3) = 2.552 km/s. Averaging the single crystal's own 1/v³ over directions gives 2.495 km/s instead. With 60 atoms in the cell, Debye's wave number is k_D = (6π² N/V)^(1/3) = 1.5830 per Å, and the Debye temperature is ħ k_D v/k_B = 309 K. It governs the lattice's heat capacity at low temperatures, and ignores the optical branches.

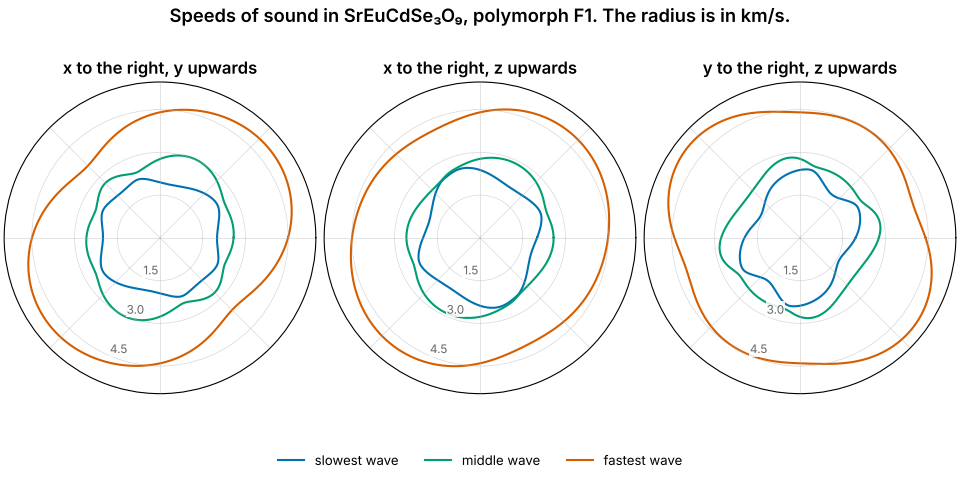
The phase speeds of the three sound waves of polymorph F1 along each direction in the three Cartesian planes. In these planes the slowest falls to 1.58 km/s, and the fastest reaches 5.06 km/s.

For error bars, the working above was repeated on 1,000 tensors. In each, every independent constant was shifted by a Gaussian draw with a standard deviation of 0.20 GPa. The noise in the pressure, 0.11 GPa, was drawn once for all the constants whose indices are both at most 3, and separately for each that has one such index. Half the range that holds the middle 68% of the results gives K = 62.2 ± 0.2 GPa, G = 28.3 ± 0.1 GPa, a Young's modulus of 73.8 ± 0.3 GPa, a Poisson's ratio of 0.302 ± 0.001, a longitudinal speed of 4.29 ± 0.01 km/s, a transverse speed of 2.284 ± 0.004 km/s and a Debye temperature of 309 ± 1 K. These leave out the uncertainty of Hill's mean itself, which the bounds put within ±4.0 GPa for K and ±3.1 GPa for G.

### Films

A film that is held to a substrate has an equal strain e in its plane and no stress on its faces. Its energy per volume is M e², where M is the plane's biaxial modulus, and its strain along the normal is proportional to e. The tensor gives these for the low-index planes:

| plane | biaxial modulus (GPa) | normal strain over e | energy at a misfit of 2% (meV/atom) |
| --- | --- | --- | --- |
| (1 0 0) | 117.6 | -1.13 | 4.4 |
| (0 1 0) | 104.3 | -1.02 | 3.9 |
| (0 0 1) | 90.7 | -0.99 | 3.4 |
| (1 1 0) | 96.8 | -0.80 | 3.6 |
| (1 0 1) | 95.8 | -0.98 | 3.6 |
| (1 0 −1) | 143.7 | -0.74 | 5.4 |
| (1 −1 0) | 107.4 | -1.36 | 4.0 |
| (0 1 1) | 112.2 | -1.00 | 4.2 |
| (0 1 −1) | 125.2 | -0.55 | 4.7 |
| (1 1 1) | 117.2 | -0.57 | 4.4 |
| (1 1 −1) | 92.5 | -0.97 | 3.4 |
| (1 −1 1) | 118.8 | -1.00 | 4.4 |
| (1 −1 −1) | 118.8 | -1.28 | 4.4 |

### How far to trust it

These are the constants of a perfect crystal at 0 K without vibrations. Warming usually softens a crystal, and pores soften a polycrystal much more. No error bar here covers the functional's own error. The cell has no centre of inversion, so a strain may polarise it. These constants are at zero electric field, and the sound speeds leave out the stiffening that such a polarisation would bring.

## Ideal strength of SrEuCdSe3O9, polymorph F1

The ideal strength is the highest stress that a perfect crystal bears before it gives way. A real one fails at its flaws far sooner, but the ideal strength sets the limit, and shows which bonds go first and whether shear or tension is the easier way to fail.

This polymorph has several orderings, and the values are for one of them: F1-1, 60 atoms in P1, standing for 74% of the weight at 300 K.

The settings and the unstrained structure are those of the elastic constants: VASP with plane waves up to 600 eV and r²SCAN+rVV10 with a Hubbard U of 5.8 eV on Eu's f shell (fitted to HSE06's gap), in a cell of 60 atoms with a 3×2×2 k-mesh. There is no spin–orbit coupling. The spins are in the lowest collinear order that fits this cell. A larger cell may hold a lower one. A load is applied in steps, each to the last one's relaxed cell. One strain is imposed, and the other five and the atoms relax until those stresses match the unstrained cell's, to forces under 10 meV/Å, or 20 after eight points. A relaxation starts from a guess in the open learned potential PET-OMat, where that stays near the start. That guess could break a bond too soon, so where the stress falls by over 3% straight after its highest, the step is done again without it. A load ends once its stress has fallen by about 2% from its highest, or after twelve steps, or at a step that doesn't settle. So only the first peak is found, which may be a slip or a change of structure rather than a fracture. The first pull is across the most widely spaced planes. The shear slides the most widely spaced planes along their shortest repeat, in one sense only. The cell keeps whatever symmetry the load leaves it, so a weaker way of failing that breaks that symmetry, or needs a larger cell, would be missed. The numbers of k-points and of points in the Fourier grids stay as they were, so along a stretch the k-mesh gets finer and the grids coarser.

For each point the listings have VASP's last cycle, its energy in eV and its stress, and then the largest force. The stress is in kbar, in the order xx, yy, zz, xy, yz, zx, and is positive in compression. In the tables it is multiplied by −0.1 and resolved on the load. It is the true stress, and the strain is the engineering one. Normal stresses first have the finite basis's offset taken off, which is 0.295 GPa, with tension positive, times the unstrained volume over the cell's own. The unstrained cell keeps a stress of -0.003 -0.007 -0.003 0.000 -0.001 0.003 GPa, with tension positive and in the order xx, yy, zz, yz, xz, xy. Indices are the conventional cell's, and Cartesian directions refer to the frame that has x along a and y in the plane of a and b. The unstrained cell's last point was:

```
DAV:  14    -0.793149523988E+03   -0.10172E-07   -0.10793E-07  5224   0.137E-03
   1 F= -.79314952E+03 E0= -.79314952E+03  d E =-.149459E-32  mag=    28.0000
  in kB      -2.92211    -2.87974    -2.92451    -0.02865    -0.00498     0.00912
```

Gaps are followed on the k-mesh alone, whose points are in the calculated cell's reciprocal vectors, so the true one may be smaller.

The levels, in eV, are:

```
on the mesh  k = 0.0000 0.5000 0.0000  spin 1  highest filled 5.1805  lowest empty 7.0488
on the mesh  k = 0.3333 0.5000 0.5000  spin 1  highest filled 5.1785  lowest empty 6.9373
```

The gap is 6.9373 − 5.1805 = 1.7568 eV.

### The pull across (0 0 1)

In Cartesian axes the pull is along (0.00, 0.00, 1.00). Each step adds a strain of 4% to the last cell.

Step 1:

```
point 1
DAV:  31    -0.792217767123E+03   -0.28485E-05   -0.27551E-05  7304   0.881E-03
   1 F= -.79221777E+03 E0= -.79221777E+03  d E =-.214356E-29  mag=    28.0000
  in kB     -29.97059   -33.00956   -82.24454    -1.40697     7.61739    -5.02855
  largest force 1451.9 meV/Å
point 2
DAV:  18    -0.792834827142E+03   -0.28544E-05   -0.26886E-05  7920   0.116E-02
   1 F= -.79283483E+03 E0= -.79283483E+03  d E =-.108709E-12  mag=    28.0000
  in kB      -8.00337    -9.87208   -31.01175     0.99596    -0.44875    -1.54373
  largest force 249.4 meV/Å
point 3
DAV:  19    -0.792891353962E+03   -0.21435E-05   -0.22351E-05  7896   0.103E-02
   1 F= -.79289135E+03 E0= -.79289135E+03  d E =-.154013E-19  mag=    28.0000
  in kB      -3.05652    -3.17437   -27.69507     0.36739    -0.01431     0.11455
  largest force 125.9 meV/Å
point 4
DAV:  16    -0.792896873767E+03   -0.16784E-05   -0.20191E-05  7296   0.854E-03
   1 F= -.79289687E+03 E0= -.79289687E+03  d E =-.121840E-22  mag=    28.0000
  in kB      -2.54908    -2.52264   -25.62075    -0.02318     0.04501     0.06471
  largest force 30.1 meV/Å
point 5
DAV:  14    -0.792897230417E+03   -0.26506E-05   -0.27819E-05  7112   0.945E-03
   1 F= -.79289723E+03 E0= -.79289723E+03  d E =-.747343E-21  mag=    28.0000
  in kB      -3.12101    -3.02715   -25.30986    -0.03797    -0.06056    -0.09628
  largest force 35.2 meV/Å
point 6
DAV:  12    -0.792897604444E+03   -0.23311E-05   -0.28086E-05  7048   0.998E-03
   1 F= -.79289760E+03 E0= -.79289760E+03  d E =-.259350E-20  mag=    28.0000
  in kB      -2.93807    -2.84205   -25.56553    -0.01850     0.05662     0.09291
  largest force 25.5 meV/Å
point 7
DAV:  12    -0.792897786067E+03   -0.20842E-05   -0.17167E-05  6464   0.789E-03
   1 F= -.79289779E+03 E0= -.79289779E+03  d E =-.370705E-21  mag=    28.0000
  in kB      -2.90996    -2.89995   -25.51236    -0.03756     0.08330     0.14115
  largest force 23.7 meV/Å
point 8
DAV:   9    -0.792897733778E+03   -0.23396E-05   -0.23904E-05  7328   0.121E-02
   1 F= -.79289773E+03 E0= -.79289773E+03  d E =-.935858E-21  mag=    28.0000
  in kB      -2.87882    -2.82227   -25.47159    -0.02389     0.03890     0.06311
  largest force 17.9 meV/Å
point 9
DAV:   8    -0.792897546232E+03   -0.18586E-05   -0.12819E-05  7712   0.112E-02
   1 F= -.79289755E+03 E0= -.79289755E+03  d E =-.661188E-20  mag=    28.0000
  in kB      -2.94331    -2.84891   -25.51508    -0.00197    -0.00735     0.00767
  largest force 17.5 meV/Å
```

The last point's cell, positions and forces are:

```
  volume of cell :      901.73
      direct lattice vectors                 reciprocal lattice vectors
     9.372382523  0.060083258 -0.051182955     0.106952047 -0.050366025 -0.012321658
     4.067576023  8.644495234 -0.028671868    -0.000775494  0.116026209 -0.005802545
     1.552684055  0.568227366 11.154617919     0.000488756  0.000067130  0.089577517

 POSITION                                       TOTAL-FORCE (eV/Angst)
 -----------------------------------------------------------------------------------
      7.25968      0.78456      7.99468         0.000295     -0.000579     -0.000263
      6.96943      2.14056      0.53231         0.000071     -0.001764      0.002553
      7.10574      3.64887      9.53911        -0.000308     -0.001310     -0.000522
      3.05699      4.06713      6.82304         0.001157      0.001315     -0.004792
      4.66984      1.61731      6.26101         0.004242      0.003036     -0.003509
      4.30683      5.98208     10.50800        -0.001349     -0.001064      0.002459
      5.33664      4.58234      1.09815         0.000576      0.002157      0.000325
      4.67316      2.13529      2.85005        -0.001038     -0.000221     -0.003024
      3.71950      1.22929      0.53246        -0.000282     -0.000607     -0.000516
      4.47429      3.11842      8.96790         0.000644     -0.002124     -0.000552
      5.35517      4.05856      4.51225         0.001122      0.001403      0.001212
      6.29931      4.97436      6.82755        -0.000214     -0.000321     -0.001764
     10.89040      3.23223      0.44876         0.004044     -0.000460     -0.006076
     11.75308      5.09866      4.17002        -0.001562      0.000803     -0.001099
     10.63338      6.13246      1.96851        -0.001276     -0.004479      0.001696
      8.15145      7.02922     10.66473         0.001865      0.002256     -0.004203
      9.55303      4.40195      9.86915        -0.000445      0.000156      0.000911
      7.63944      8.34736      2.69369         0.000534      0.001030     -0.000153
     10.42915      8.03045      4.66214        -0.000071     -0.000193      0.002278
      9.46421      5.39050      6.12169        -0.000271     -0.000654     -0.001046
      8.37655      3.91375      4.26194         0.001464      0.000183      0.002026
      7.71720      5.30681      1.67446        -0.001243      0.001163      0.000811
     10.40483      6.99984      8.52425        -0.000652      0.001895      0.000180
     11.47830      8.37632     10.45815         0.000480      0.000042     -0.000773
      6.46234      6.48904      4.63025        -0.001411      0.000310     -0.000700
      7.48221      8.36399      7.80275        -0.002604     -0.004429      0.016774
      2.29268      0.88794      5.67606        -0.000849      0.005577     -0.004665
      7.63995      1.15456      3.12494        -0.000718     -0.001456     -0.000889
      3.65481      6.81032      2.66136        -0.003651      0.001199     -0.007772
      8.49552      3.03068      6.85350         0.000938     -0.001705      0.000725
     11.40878      2.41246      8.57418        -0.001447      0.002689      0.003192
      5.22791      8.41198      9.95162         0.000816      0.003771     -0.001308
     13.51617      7.09678      7.97019         0.001306      0.000718      0.000167
     12.82369      8.77206      5.30130         0.000587      0.000143     -0.002636
      0.56206      0.80284      1.21944        -0.003085     -0.006110      0.006584
      1.65815      2.27209      3.08164        -0.000517     -0.000852      0.001841
     10.42821      8.59456      9.15159         0.001549     -0.002250     -0.000140
      2.93853      3.77130      8.48870         0.001772     -0.001336      0.002384
      8.64019      2.99296     10.01757         0.001611      0.001327     -0.003277
      5.20121      6.81664      9.32095         0.001413     -0.003596     -0.002686
      9.98584      2.50570      1.70938        -0.001911      0.004904      0.006902
      6.24618      6.02691      1.12489        -0.000231     -0.000898      0.003866
     12.11723      5.44308      2.53194        -0.000724     -0.000058      0.002417
      4.63148      0.72782      1.88748        -0.000414      0.001203      0.000273
      5.39655      5.47154      5.46604         0.000747     -0.002034     -0.000229
      7.27041      0.81254      4.76282        -0.000224     -0.001084     -0.000554
      7.83449      8.81358      6.19283         0.002545     -0.002730     -0.008820
      9.41008      3.74676      5.59175        -0.001339      0.000904     -0.004160
      8.17173      5.81027      8.29283        -0.000111      0.000331     -0.000497
      8.81537      6.36436      3.75316         0.001088     -0.000689     -0.000332
     11.12889      5.90638     10.94486        -0.001180      0.000005      0.001249
     11.71448      6.55373      6.31841        -0.000187     -0.000322     -0.000915
      5.36007      3.95795     11.06132         0.001574      0.000922      0.000479
      6.21114      2.80808      7.44228        -0.000024     -0.000023     -0.000465
      6.68098      3.30468      2.66574         0.000438     -0.000458     -0.000369
      3.34092      2.89454      4.68727        -0.001553     -0.001689     -0.000172
      3.40990      0.94719     10.20973        -0.001889      0.001647     -0.005722
     11.74061      8.34919      0.94694         0.002943     -0.002648      0.007652
      9.81488      0.92315      7.50904        -0.008007      0.002785      0.007040
      5.27168      8.46856      3.56355         0.004965      0.004264     -0.001394
 -----------------------------------------------------------------------------------
    total drift:                               -0.009354      0.008206      0.009113
```

The levels, in eV, are:

```
on the mesh  k = 0.0000 0.5000 0.0000  spin 1  highest filled 5.1261  lowest empty 6.9076
on the mesh  k = 0.0000 0.0000 0.0000  spin 1  highest filled 5.1245  lowest empty 6.8120
```

The gap is 6.8120 − 5.1261 = 1.6859 eV.

Step 2:

```
point 1
DAV:  32    -0.791488409020E+03   -0.22502E-05   -0.22889E-05  6800   0.819E-03
   1 F= -.79148841E+03 E0= -.79148841E+03  d E =-.182548E-14  mag=    28.0000
  in kB     -30.07117   -31.86428  -101.55364    -1.72508     8.73264    -4.53355
  largest force 1423.1 meV/Å
point 2
DAV:  19    -0.792106956626E+03   -0.17050E-05   -0.20346E-05  7024   0.951E-03
   1 F= -.79210696E+03 E0= -.79210696E+03  d E =-.988518E-11  mag=    28.0000
  in kB      -7.94893    -9.31777   -50.28197     0.71284     0.39800    -1.60436
  largest force 271.5 meV/Å
point 3
DAV:  20    -0.792159140574E+03   -0.23604E-05   -0.26422E-05  7392   0.101E-02
   1 F= -.79215914E+03 E0= -.79215914E+03  d E =-.672913E-42  mag=    28.0000
  in kB      -2.94393    -2.98382   -47.11639     0.29764    -0.09750     0.28156
  largest force 177.2 meV/Å
point 4
DAV:  17    -0.792162209056E+03   -0.13917E-05   -0.18884E-05  6824   0.849E-03
   1 F= -.79216221E+03 E0= -.79216221E+03  d E =-.805402E-44  mag=    28.0000
  in kB      -2.43818    -2.22165   -45.85415    -0.10478    -0.09054     0.11532
  largest force 65.4 meV/Å
point 5
DAV:  15    -0.792163236122E+03   -0.23302E-05   -0.20962E-05  6472   0.809E-03
   1 F= -.79216324E+03 E0= -.79216324E+03  d E =-.279915E-43  mag=    28.0000
  in kB      -2.95394    -3.02553   -45.72372    -0.08284     0.04524     0.02805
  largest force 40.5 meV/Å
point 6
DAV:  12    -0.792163442539E+03   -0.19237E-05   -0.24638E-05  6864   0.877E-03
   1 F= -.79216344E+03 E0= -.79216344E+03  d E =-.266334E-42  mag=    28.0000
  in kB      -2.92831    -2.86011   -45.96429     0.02779     0.02686     0.12204
  largest force 24.3 meV/Å
point 7
DAV:  11    -0.792163437479E+03   -0.29443E-05   -0.24603E-05  6816   0.866E-03
   1 F= -.79216344E+03 E0= -.79216344E+03  d E =-.330039E-43  mag=    28.0000
  in kB      -2.93541    -2.85150   -45.96557    -0.04547     0.06025     0.16584
  largest force 23.8 meV/Å
point 8
DAV:  10    -0.792163451109E+03   -0.26842E-05   -0.25177E-05  6528   0.910E-03
   1 F= -.79216345E+03 E0= -.79216345E+03  d E =-.686650E-43  mag=    28.0000
  in kB      -2.82865    -2.75003   -45.92830    -0.02530     0.04204     0.15067
  largest force 34.8 meV/Å
point 9
DAV:   7    -0.792163518519E+03   -0.19926E-05   -0.24068E-05  7240   0.857E-03
   1 F= -.79216352E+03 E0= -.79216352E+03  d E =-.547969E-43  mag=    28.0000
  in kB      -2.87481    -2.77707   -45.85027    -0.01536     0.02056     0.13949
  largest force 16.3 meV/Å
```

The last point's cell, positions and forces are:

```
  volume of cell :      908.29
      direct lattice vectors                 reciprocal lattice vectors
     9.242069347  0.126560717 -0.098023240     0.108794044 -0.052062349 -0.011292726
     4.073192816  8.521144587 -0.043540105    -0.001677740  0.118128151 -0.005666097
     1.479591760  0.577115226 11.593728358     0.000913537  0.000003449  0.086136773

 POSITION                                       TOTAL-FORCE (eV/Angst)
 -----------------------------------------------------------------------------------
      7.15867      0.80923      8.28432        -0.000204     -0.000015     -0.000003
      6.88124      2.13411      0.48572        -0.000733      0.001233      0.001015
      6.97742      3.61668      9.89181        -0.000125      0.000128     -0.000613
      3.01213      4.04044      7.11979         0.000413     -0.000139     -0.001337
      4.62907      1.61363      6.51911         0.000405     -0.000192      0.000361
      4.20446      5.93715     10.91246        -0.001434     -0.000938     -0.000351
      5.25004      4.55311      1.08525         0.000246      0.001154      0.000472
      4.62931      2.12478      2.94664         0.000143     -0.000167      0.000143
      3.66065      1.23385      0.59868        -0.000282      0.000628     -0.000268
      4.39539      3.12708      9.30317        -0.000669     -0.000936      0.001130
      5.26794      4.03731      4.66257        -0.000508      0.000369     -0.000363
      6.22763      4.93688      7.00965        -0.000951      0.000011     -0.000055
     10.73922      3.21920      0.37355         0.000950      0.000098     -0.000177
     11.55240      5.11538      4.29748        -0.000680      0.000304     -0.000048
     10.51100      6.06068      2.00588        -0.000032      0.001298     -0.000517
      8.11558      6.96316     11.11943         0.002007     -0.001024      0.000379
      9.40605      4.38295     10.24462         0.000663     -0.000407     -0.000606
      7.57371      8.23694      2.75660        -0.000095     -0.000569     -0.000266
     10.31539      7.98750      4.76340        -0.000439      0.000128      0.000304
      9.32552      5.40791      6.32529         0.000273     -0.000192      0.000842
      8.24418      3.87226      4.49055         0.000389      0.000280     -0.000056
      7.60696      5.23319      1.76756        -0.000472      0.000480      0.000194
     10.25414      6.94362      8.83270        -0.000066     -0.000152     -0.000485
     11.34351      8.33091     10.77339        -0.000154     -0.000538      0.000252
      6.40007      6.44525      4.80228         0.000100     -0.000022     -0.000211
      7.31875      8.29211      8.02812         0.000507      0.000978     -0.003119
      2.27368      0.93212      5.83332         0.000031     -0.000252      0.000806
      7.58056      1.16876      3.20020         0.000374     -0.000100      0.000861
      3.64192      6.69662      2.79346         0.000094      0.000286     -0.000440
      8.38427      3.07130      7.12667         0.000157      0.000083      0.000479
     11.21339      2.48081      8.84583         0.000290      0.001270      0.001882
      5.17606      8.32561     10.31748        -0.001152      0.000163      0.000767
     13.32212      7.06108      8.28429         0.000583      0.000444      0.000356
     12.68848      8.74984      5.45339        -0.000159     -0.000168     -0.000525
      0.56871      0.75004      1.26854         0.000740      0.000658     -0.000156
      1.65960      2.28179      3.10162        -0.000088      0.000007      0.002165
     10.31702      8.53970      9.44748         0.000370      0.000443      0.000136
      2.86543      3.77737      8.78995        -0.000718     -0.001053      0.001692
      8.50695      2.96632     10.40580         0.000566      0.000689     -0.001428
      5.11301      6.72743      9.70281        -0.000494     -0.001150     -0.000929
      9.85898      2.53063      1.67789        -0.000445      0.000889      0.001846
      6.17795      5.98308      1.12582        -0.000250     -0.001004      0.001116
     11.97559      5.39510      2.65093         0.000331      0.000626      0.000145
      4.56295      0.73067      1.95981        -0.000178      0.000119     -0.000066
      5.33277      5.43533      5.64258         0.000213     -0.000031      0.000644
      7.15082      0.89249      4.84629        -0.000367     -0.000117      0.000987
      7.77708      8.70311      6.43045        -0.000582     -0.000176      0.002073
      9.27568      3.75443      5.82498        -0.000352      0.000017     -0.000188
      8.06429      5.73012      8.56300         0.000404     -0.000284      0.000329
      8.74441      6.28063      3.86374        -0.000048      0.000063     -0.000017
     10.90049      5.90882     11.37625        -0.000050      0.000750      0.000287
     11.54791      6.57711      6.54214        -0.000069      0.000556      0.000287
      5.26479      3.92543     11.44303        -0.000246     -0.000125      0.000367
      6.10124      2.81709      7.74853         0.000304      0.000265      0.000193
      6.59334      3.29790      2.72772         0.000007      0.000140      0.000301
      3.29895      2.86594      4.87074        -0.000160     -0.000309     -0.000008
      3.31015      1.00539     10.62844        -0.000019     -0.012807     -0.010144
     11.65170      8.23761      0.91306         0.000561      0.005039      0.003434
      9.70741      0.96278      7.72049        -0.002171      0.000322     -0.002509
      5.21600      8.39681      3.69041         0.003271      0.002948     -0.001359
 -----------------------------------------------------------------------------------
    total drift:                               -0.000114     -0.010012     -0.012475
```

The levels, in eV, are:

```
on the mesh  k = 0.0000 0.5000 0.5000  spin 1  highest filled 5.0513  lowest empty 6.8326
on the mesh  k = 0.0000 0.0000 0.0000  spin 1  highest filled 5.0498  lowest empty 6.6614
```

The gap is 6.6614 − 5.0513 = 1.6101 eV.

Step 3:

```
point 1
DAV:  32    -0.790327230039E+03   -0.20145E-05   -0.21483E-05  6920   0.832E-03
   1 F= -.79032723E+03 E0= -.79032723E+03  d E =-.432514E-11  mag=    28.0000
  in kB     -29.84302   -30.99990  -117.91239    -1.91695     9.92201    -4.04994
  largest force 1406.5 meV/Å
point 2
DAV:  21    -0.790978752254E+03   -0.19093E-05   -0.20985E-05  7008   0.889E-03
   1 F= -.79097875E+03 E0= -.79097875E+03  d E =-.914324E-25  mag=    28.0000
  in kB      -6.97298    -7.91800   -63.92043     0.64352     0.96612    -1.25531
  largest force 308.0 meV/Å
point 3
DAV:  23    -0.791027131092E+03   -0.25981E-05   -0.28536E-05  6760   0.978E-03
   1 F= -.79102713E+03 E0= -.79102713E+03  d E =-.650610E-34  mag=    28.0000
  in kB      -2.08260    -2.50634   -58.81261    -0.26355    -0.13780     0.31398
  largest force 234.6 meV/Å
point 4
DAV:  22    -0.791031855308E+03   -0.28922E-05   -0.20448E-05  7616   0.936E-03
   1 F= -.79103186E+03 E0= -.79103186E+03  d E =-.115144E-36  mag=    28.0000
  in kB      -2.28217    -1.39444   -58.59435    -0.03624    -0.64558     0.30833
  largest force 125.7 meV/Å
point 5
DAV:  19    -0.791038195793E+03   -0.20635E-05   -0.21044E-05  6720   0.862E-03
   1 F= -.79103820E+03 E0= -.79103820E+03  d E =-.929915E-37  mag=    28.0000
  in kB      -3.07055    -3.15048   -58.23368     0.02687    -0.12559     0.00941
  largest force 103.1 meV/Å
point 6
DAV:  14    -0.791039681652E+03   -0.19199E-05   -0.22542E-05  7024   0.875E-03
   1 F= -.79103968E+03 E0= -.79103968E+03  d E =-.190620E-36  mag=    28.0000
  in kB      -2.93777    -3.02471   -58.09489    -0.04691     0.00336     0.03224
  largest force 44.4 meV/Å
point 7
DAV:  14    -0.791040058729E+03   -0.15886E-05   -0.18807E-05  6480   0.829E-03
   1 F= -.79104006E+03 E0= -.79104006E+03  d E =-.397999E-11  mag=    28.0000
  in kB      -2.84325    -2.70685   -57.93917    -0.02973    -0.06731     0.16804
  largest force 23.7 meV/Å
point 8
DAV:  12    -0.791040265390E+03   -0.23653E-05   -0.28031E-05  6712   0.976E-03
   1 F= -.79104027E+03 E0= -.79104027E+03  d E =-.342372E-37  mag=    28.0000
  in kB      -2.76617    -2.66954   -57.96869    -0.03351    -0.14750     0.15758
  largest force 20.3 meV/Å
point 9
DAV:  11    -0.791040398079E+03   -0.19804E-05   -0.19489E-05  6576   0.894E-03
   1 F= -.79104040E+03 E0= -.79104040E+03  d E =-.243655E-37  mag=    28.0000
  in kB      -2.89414    -2.87134   -57.86106    -0.03486    -0.06020     0.09165
  largest force 18.0 meV/Å
```

The last point's cell, positions and forces are:

```
  volume of cell :      917.90
      direct lattice vectors                 reciprocal lattice vectors
     9.112045828  0.187536932 -0.132148351     0.110698328 -0.053530763 -0.010221548
     4.073858973  8.427605641 -0.016316806    -0.002555120  0.119881071 -0.006055624
     1.422312220  0.639283400 12.055537300     0.001209976 -0.000424529  0.082829193

 POSITION                                       TOTAL-FORCE (eV/Angst)
 -----------------------------------------------------------------------------------
      7.04844      0.88769      8.60185         0.000000      0.000259      0.000792
      6.80022      2.13007      0.40032        -0.000253     -0.001414      0.005603
      6.85843      3.65177     10.25622         0.000506      0.000381      0.000828
      2.96490      4.06610      7.51178        -0.000350      0.001413     -0.002620
      4.58081      1.63896      6.77187        -0.001065     -0.000178      0.000330
      4.13137      5.93822     11.35766         0.000199      0.000954      0.000253
      5.17522      4.54915      1.12641         0.000798      0.001834      0.000829
      4.58420      2.13844      3.07040        -0.000325      0.000757      0.000303
      3.62355      1.26690      0.69462         0.001063      0.000581      0.001922
      4.32930      3.17174      9.70331        -0.000719     -0.000072      0.000381
      5.18920      4.04056      4.83514         0.000252      0.001108      0.001660
      6.13698      4.92132      7.21333         0.001200     -0.000438      0.001882
     10.57458      3.20487      0.32451        -0.000497      0.001127      0.001073
     11.36185      5.13124      4.42215        -0.001800     -0.000080      0.002995
     10.38459      6.02383      2.06723        -0.001017      0.000701      0.000458
      8.09756      7.03542     11.74655        -0.000804      0.001525     -0.000714
      9.25906      4.45613     10.62218         0.000008      0.001372      0.000568
      7.51478      8.17349      2.87971        -0.000024      0.000693      0.000217
     10.22301      7.97397      4.93881        -0.000946      0.000834      0.001737
      9.22073      5.47254      6.55839        -0.000986     -0.002322      0.000443
      8.14578      3.86844      4.77287        -0.000975     -0.000019     -0.000657
      7.50516      5.17491      1.94378        -0.002624     -0.000247     -0.000691
     10.09409      6.95621      9.18282         0.000111      0.001312      0.001903
     11.19982      8.34238     11.13891         0.001147      0.000398      0.001364
      6.33483      6.43304      5.00742        -0.000759      0.000178      0.000363
      7.16178      8.21444      8.19570         0.000363      0.000930     -0.001184
      2.25167      1.00779      5.95981         0.000735     -0.000196      0.004021
      7.51778      1.22991      3.33942         0.000265      0.000036     -0.002872
      3.61282      6.63546      2.94656         0.000974      0.000001      0.000236
      8.29379      3.16919      7.44746         0.001910     -0.001692     -0.004103
     11.04275      2.55211      9.20067         0.000425     -0.000348      0.001380
      5.15409      8.30057     10.76612         0.000278     -0.000158     -0.005819
     13.15772      7.10311      8.67695        -0.000116      0.001362      0.000335
     12.56144      8.77648      5.68636        -0.000166     -0.000594      0.000354
      0.55017      0.70683      1.33736        -0.001110      0.000422      0.000298
      1.63592      2.30255      3.12379         0.000710      0.000160      0.001588
     10.19035      8.54762      9.79875        -0.000687      0.000116     -0.000282
      2.79565      3.81021      9.17915         0.000075     -0.000468      0.005792
      8.39169      3.01607     10.78394        -0.000074      0.001494     -0.006288
      5.05900      6.70890     10.14563        -0.000275     -0.000250      0.002084
      9.70686      2.56423      1.66638        -0.000880     -0.000120      0.000251
      6.11337      5.96631      1.24684        -0.000946     -0.002093      0.002649
     11.83496      5.38467      2.77366         0.000649      0.001055     -0.002748
      4.50875      0.75599      2.06194        -0.000372      0.001481      0.001039
      5.26110      5.42595      5.83797        -0.000523     -0.000021     -0.000822
      7.03793      0.98361      4.98833        -0.000545     -0.001153      0.002986
      7.71932      8.64658      6.63954         0.000029      0.002140      0.000212
      9.17446      3.80210      6.10771         0.000057      0.002047      0.001942
      7.96015      5.69049      8.79249        -0.000567      0.001578      0.001008
      8.69132      6.23474      4.02604         0.000350      0.000188     -0.000155
     10.67827      5.97137     11.85337         0.001094      0.000426      0.001575
     11.40730      6.64517      6.85030        -0.000857     -0.000101      0.000596
      5.22151      3.96137     11.87210         0.000427      0.000482     -0.000043
      5.96056      2.86118      8.08128         0.000467      0.000382      0.002053
      6.51325      3.31611      2.87249         0.000758      0.001585      0.000792
      3.25578      2.86089      5.01745        -0.001013      0.000296     -0.002251
      3.23116      1.12697     11.16003         0.000988     -0.007800     -0.016222
     11.53994      8.15913      0.90340        -0.001297      0.010644      0.000191
      9.61661      1.04445      7.97275         0.003526     -0.006296     -0.015085
      5.14603      8.36773      3.85841         0.003204     -0.016192      0.005272
 -----------------------------------------------------------------------------------
    total drift:                                0.002318     -0.018018     -0.018492
```

The levels, in eV, are:

```
on the mesh  k = 0.0000 0.0000 0.5000  spin 1  highest filled 4.9372  lowest empty 6.6433
on the mesh  k = 0.0000 0.0000 0.0000  spin 1  highest filled 4.9368  lowest empty 6.5065
```

The gap is 6.5065 − 4.9372 = 1.5693 eV.

Step 4:

```
point 1
DAV:  33    -0.788957147257E+03   -0.21190E-05   -0.22623E-05  6408   0.741E-03
   1 F= -.78895715E+03 E0= -.78895715E+03  d E =-.253440E-33  mag=    28.0000
  in kB     -29.69453   -30.72985  -125.69782    -1.87630    10.84255    -3.67036
  largest force 1473.0 meV/Å
point 2
DAV:  21    -0.789661992143E+03   -0.28250E-05   -0.28763E-05  7096   0.102E-02
   1 F= -.78966199E+03 E0= -.78966199E+03  d E =-.328950E-21  mag=    28.0000
  in kB      -6.44419    -7.00819   -68.53355     0.95055     1.43042    -1.22825
  largest force 352.3 meV/Å
point 3
DAV:  23    -0.789773945146E+03   -0.25603E-05   -0.25684E-05  6664   0.953E-03
   1 F= -.78977395E+03 E0= -.78977395E+03  d E =-.344298E-34  mag=    28.0000
  in kB      -2.43047    -1.84502   -61.05165     0.05062     0.12846    -0.68349
  largest force 190.2 meV/Å
point 4
DAV:  19    -0.789812569032E+03   -0.29158E-05   -0.29882E-05  7768   0.108E-02
   1 F= -.78981257E+03 E0= -.78981257E+03  d E =-.675316E-34  mag=    28.0000
  in kB      -0.39654     0.83433   -54.46569    -0.21010    -1.23173    -0.00269
  largest force 175.2 meV/Å
point 5
DAV:  24    -0.789795963494E+03   -0.27108E-05   -0.21635E-05  6488   0.869E-03
   1 F= -.78979596E+03 E0= -.78979596E+03  d E =-.168134E-36  mag=    28.0000
  in kB      -1.79939     0.51333   -45.97509    -0.11163    -2.55573     2.29382
  largest force 342.7 meV/Å
point 6
DAV:  22    -0.789841075495E+03   -0.15140E-05   -0.21397E-05  7472   0.924E-03
   1 F= -.78984108E+03 E0= -.78984108E+03  d E =-.112216E-30  mag=    28.0000
  in kB      -2.33047    -1.36085   -55.14723     0.08773    -0.29707    -0.01275
  largest force 56.4 meV/Å
point 7
DAV:  20    -0.789863180136E+03   -0.20795E-05   -0.20583E-05  6704   0.833E-03
   1 F= -.78986318E+03 E0= -.78986318E+03  d E =-.298333E-28  mag=    28.0000
  in kB      -2.98042    -3.00219   -52.25989     0.15259     0.14093    -0.28888
  largest force 77.5 meV/Å
point 8
DAV:  32    -0.789863180196E+03   -0.26389E-05   -0.28210E-05  6864   0.883E-03
   1 F= -.78986318E+03 E0= -.78986318E+03  d E =-.455087E-11  mag=    28.0000
  in kB      -2.98110    -3.00495   -52.26966     0.15389     0.14128    -0.28670
  largest force 71.1 meV/Å
point 9
DAV:  21    -0.789886302478E+03   -0.19863E-05   -0.20696E-05  7128   0.875E-03
   1 F= -.78988630E+03 E0= -.78988630E+03  d E =-.664120E-32  mag=    28.0000
  in kB      -3.41561    -2.50198   -47.62858     0.11228     0.27563    -0.33313
  largest force 83.0 meV/Å
point 10
DAV:  21    -0.789911214813E+03   -0.23249E-05   -0.24487E-05  7024   0.954E-03
   1 F= -.78991121E+03 E0= -.78991121E+03  d E =-.426792E-34  mag=    28.0000
  in kB      -3.76194    -1.60714   -40.79609     0.08545     0.29818    -0.31047
  largest force 221.5 meV/Å
point 11
DAV:  22    -0.789916808776E+03   -0.23553E-05   -0.26882E-05  7008   0.923E-03
   1 F= -.78991681E+03 E0= -.78991681E+03  d E =-.339402E-28  mag=    28.0000
  in kB      -2.71834    -1.38651   -34.06829    -0.42392     0.09250    -0.06373
  largest force 282.0 meV/Å
point 12
DAV:  20    -0.789922409743E+03   -0.25997E-05   -0.28158E-05  7664   0.108E-02
   1 F= -.78992241E+03 E0= -.78992241E+03  d E =-.227939E-27  mag=    28.0000
  in kB      -2.19977    -2.30624   -39.20725     0.28777    -0.08426     0.00499
  largest force 164.3 meV/Å
point 13
DAV:  15    -0.789934746385E+03   -0.21020E-05   -0.17863E-05  7088   0.878E-03
   1 F= -.78993475E+03 E0= -.78993475E+03  d E =-.118781E-23  mag=    28.0000
  in kB      -2.99987    -2.65799   -38.56133     0.26505     0.03250    -0.07730
  largest force 39.3 meV/Å
point 14
DAV:  19    -0.789941969084E+03   -0.24824E-05   -0.25357E-05  7688   0.105E-02
   1 F= -.78994197E+03 E0= -.78994197E+03  d E =-.175051E-16  mag=    28.0000
  in kB      -3.42056    -2.99300   -34.38265    -0.14939    -0.03017     0.36408
  largest force 182.7 meV/Å
point 15
DAV:  17    -0.789945625042E+03   -0.19268E-05   -0.19002E-05  6984   0.865E-03
   1 F= -.78994563E+03 E0= -.78994563E+03  d E =-.111677E-16  mag=    28.0000
  in kB      -2.98026    -2.98476   -33.53860    -0.13766    -0.09820     0.45574
  largest force 94.4 meV/Å
point 16
DAV:  15    -0.789943386004E+03   -0.20194E-05   -0.22086E-05  7392   0.944E-03
   1 F= -.78994339E+03 E0= -.78994339E+03  d E =-.890390E-18  mag=    28.0000
  in kB      -2.54085    -2.49587   -33.53515     0.18069    -0.12332     0.28948
  largest force 160.3 meV/Å
point 17
DAV:  34    -0.789945626012E+03   -0.17941E-05   -0.19998E-05  6304   0.727E-03
   1 F= -.78994563E+03 E0= -.78994563E+03  d E =-.609329E-28  mag=    28.0000
  in kB      -2.99378    -3.00248   -33.55462    -0.13884    -0.10109     0.46084
  largest force 95.3 meV/Å
point 18
DAV:  16    -0.789946622154E+03   -0.21131E-05   -0.21749E-05  7136   0.951E-03
   1 F= -.78994662E+03 E0= -.78994662E+03  d E =-.544472E-18  mag=    28.0000
  in kB      -2.87443    -2.74043   -33.43908    -0.01529     0.10927    -0.12818
  largest force 30.2 meV/Å
point 19
DAV:  16    -0.789947983149E+03   -0.19636E-05   -0.19778E-05  7168   0.840E-03
   1 F= -.78994798E+03 E0= -.78994798E+03  d E =-.261171E-15  mag=    28.0000
  in kB      -2.69545    -2.67237   -33.14025    -0.01088     0.15106    -0.23018
  largest force 33.4 meV/Å
point 20
DAV:  12    -0.789948485588E+03   -0.29271E-05   -0.29025E-05  7768   0.111E-02
   1 F= -.78994849E+03 E0= -.78994849E+03  d E =-.547334E-16  mag=    28.0000
  in kB      -2.79223    -2.65622   -33.22626    -0.02530     0.01354     0.05872
  largest force 20.6 meV/Å
```

The last point's cell, positions and forces are:

```
  volume of cell :      941.79
      direct lattice vectors                 reciprocal lattice vectors
     8.941735401  0.366353552 -0.335749345     0.113860868 -0.055261019 -0.006347948
     4.160324651  8.567744532  0.037158126    -0.005186902  0.119270168 -0.007996599
     1.129226155  0.888509160 12.519753672     0.003068866 -0.001835955  0.079727273

 POSITION                                       TOTAL-FORCE (eV/Angst)
 -----------------------------------------------------------------------------------
      6.62352      1.29485      8.80676        -0.001989     -0.002680     -0.001967
      7.56922      3.16450     12.26841        -0.000243      0.008076      0.004780
      6.53391      4.19818     10.08681        -0.001737      0.003414      0.001916
      3.07468      4.28793      8.36534         0.003600      0.004293     -0.002147
      4.28499      1.90676      6.88267        -0.002493      0.000536      0.002449
      4.01449      6.15699     11.82679         0.000805      0.003839      0.004501
      5.22307      4.66403      1.22423         0.002097     -0.001982      0.002050
      4.53018      2.31454      3.19964         0.000364      0.003352     -0.000631
      3.62700      1.45150      0.83562         0.001872     -0.007550     -0.005608
      4.11299      3.24797     10.54252         0.005822      0.011443      0.001011
      4.99979      4.24226      4.91181        -0.001129      0.000793     -0.000731
      5.86557      5.13338      7.28213         0.006724     -0.002607     -0.002984
     10.15688      3.35426      0.18912         0.002142     -0.003671     -0.002818
     11.07457      5.42534      4.09063         0.002682      0.001085      0.001961
     10.15388      6.41961      1.77487        -0.002643     -0.001909     -0.003001
      6.79248      6.58277     -0.01842         0.000156     -0.012420     -0.004073
      8.86187      4.96020     10.69809         0.008227     -0.005105     -0.006709
      7.48935      8.49827      3.04585        -0.001286     -0.000501     -0.001028
     10.15367      8.29880      5.22528        -0.002005      0.001436      0.000722
      9.21314      5.83735      6.64243        -0.002955      0.000782      0.004278
      8.10814      4.18775      4.94379         0.003025      0.001500     -0.004824
      7.44715      5.31815      2.25632        -0.002160      0.006029      0.006585
      9.80149      7.40829      9.28978        -0.000693     -0.000047      0.004518
     10.74111      8.78335     11.32972         0.001253      0.004669      0.001360
      6.20846      6.62521      5.09636        -0.003079      0.001955     -0.005394
      6.87344      8.55691      8.17010        -0.009301     -0.000992      0.001585
      2.06822      1.24055      5.84766        -0.000983     -0.006693     -0.014879
      7.38635      1.48813      3.67536         0.000217     -0.000983     -0.002955
      3.52477      6.82302      2.92590         0.002084      0.004669     -0.006133
      8.27143      3.58394      7.59022        -0.004000     -0.013083     -0.001173
      1.77793      2.49828      9.93724         0.004493     -0.012819     -0.009991
      4.98004      8.61643     11.37460         0.002940     -0.000693      0.001414
      4.03680      7.23699      9.34325        -0.001155      0.000399      0.000386
     12.46344      9.08174      6.03876         0.003372     -0.002949      0.001558
      9.25179      1.08178      1.12317         0.001393     -0.004167      0.003994
      1.41869      2.35850      3.16146         0.002952      0.000475     -0.001301
      9.79759      8.99522      9.93790        -0.000821      0.002228      0.000956
      2.63658      3.95613      9.97541        -0.017246      0.002657      0.010872
      8.01385      3.49944     10.65791        -0.010975     -0.003643     -0.006463
      4.98928      7.02711     10.72748         0.000154     -0.001348     -0.000693
      9.28636      2.77343      1.52597        -0.001849      0.002850     -0.000279
      6.11395      6.09125      1.47164        -0.001106      0.006192     -0.012789
     11.59012      5.74856      2.46614        -0.002394     -0.004802      0.004969
      4.45273      0.91530      2.22426         0.001865      0.002699      0.005507
      5.06790      5.65195      5.87078        -0.001175     -0.001377      0.004619
      6.86600      1.17374      5.30068         0.004003      0.003689      0.001148
      7.55786      9.04250      6.68138         0.009508      0.000496      0.003305
      9.16526      4.14484      6.25685         0.004094      0.007462      0.001632
      7.69452      6.07885      8.66447        -0.000306      0.001401      0.003292
      8.68782      6.54135      4.13256         0.002151     -0.000929      0.000799
     10.26593      6.42659     12.06895         0.001831     -0.000578      0.000033
     11.30895      7.02149      7.24751        -0.000292     -0.002123     -0.000410
      5.34413      4.22031     12.25919        -0.002229     -0.000436     -0.002153
      5.30661      3.23379      8.36384         0.001277      0.000339      0.002861
      6.48493      3.57461      3.32025         0.003190     -0.000365      0.001826
      3.04063      2.98052      4.78523        -0.000272      0.001029     -0.000392
      2.94885      1.36670     11.95730         0.001332      0.012933      0.005242
     11.30392      8.47732      0.56442        -0.003362     -0.008609      0.004355
      9.30799      1.39878      8.23813        -0.013118     -0.005741      0.007833
      4.99375      8.57692      4.00941         0.007372      0.008080     -0.002792
 -----------------------------------------------------------------------------------
    total drift:                               -0.010320      0.001738     -0.000456
```

The levels, in eV, are:

```
on the mesh  k = 0.0000 0.0000 0.0000  spin 1  highest filled 4.7510  lowest empty 6.3983
on the mesh  k = 0.3333 0.5000 0.0000  spin 1  highest filled 4.7451  lowest empty 6.3683
```

The gap is 6.3683 − 4.7510 = 1.6173 eV.

The table follows the longest of each kind of bond that the unstrained crystal has, which are the contacts within 1.2 times an atom's nearest distance and under 1 Å longer than the sum of the covalent radii, or else under 1.1 times that sum, counting only a cation's distances to anions. Together, the steps are:

| strain (%) | stress (GPa) | energy (meV/atom) | volume (Å³/atom) | space group | gap on the mesh (eV) | cell's moment (μB) | largest atom's moment (μB) | longest Cd–O (Å) | longest Eu–O (Å) | longest Se–O (Å) | longest Sr–O (Å) |
| --- | --- | --- | --- | --- | --- | --- | --- | --- | --- | --- | --- |
| 0.00 | -0.003 | 0.00 | 14.927 | P1 | 1.757 | 28.00 | 6.80 | 2.536 | 2.706 | 1.733 | 2.709 |
| 4.00 | 2.258 | 4.20 | 15.029 | P1 | 1.686 | 28.00 | 6.79 | 2.470 | 2.752 | 1.736 | 2.753 |
| 8.16 | 4.294 | 16.43 | 15.138 | P1 | 1.610 | 28.00 | 6.79 | 2.553 | 2.840 | 1.740 | 2.839 |
| 12.49 | 5.498 | 35.15 | 15.298 | P1 | 1.569 | 28.00 | 6.79 | 2.785 | 3.241 | 1.746 | 3.249 |
| 17.05 | 3.042 | 53.35 | 15.697 | P1 | 1.617 | 28.00 | 6.81 | 3.812 | 4.072 | 1.739 | 4.088 |

In the relaxed steps the other five stresses stay within 0.012 GPa of the unstrained cell's. The first step's rise in stress over its strain is 56.5 GPa, where the elastic tensor, calculated separately, gives 58.7 for a very small one. The work of a step is the mean of stress times volume at its two ends, times its logarithmic strain, summed over the components. Up to step 3 that comes to 34.6 meV per atom, against a rise in energy of 35.2.

The highest stress is 5.50 GPa, at step 3, so the peak lies at a strain between 8.2 and 17.1%. If the curve bends downwards, no step rises by more than the one before it, so the peak is at most 2 × 5.498 − 4.294 = 6.70 GPa. The strength is then 5.50 to 6.70 GPa. At step 4 the bond that has stretched most in proportion, which need not be the longest, is Cd–O, from 2.38 Å at rest to 3.81. By the last relaxed step a new bond has formed, Sr–O, from 3.41 Å at rest to 2.64, so the structure is rearranging and not only stretching. A contact that was no bond at rest counts as a new one once it comes from beyond 1.25 to within 1.15 times its atom's nearest distance at rest, or from beyond 1.5 to within 1.2, if it is then under 1 Å longer than the sum of the covalent radii.

### The shear on (0 0 −1) along [1 0 0]

In Cartesian axes the plane's normal is (0.00, 0.00, -1.00), and the side that it faces slides along (1.00, 0.00, 0.00). Each step adds a strain of 5.3% to the last cell.

Step 1:

```
point 1
DAV:  32    -0.792550981848E+03   -0.28098E-05   -0.28728E-05  6984   0.878E-03
   1 F= -.79255098E+03 E0= -.79255098E+03  d E =-.983776E-18  mag=    28.0000
  in kB       7.35446     1.03629     8.34056    -2.92731     0.63996    40.44850
  largest force 1778.6 meV/Å
point 2
DAV:  19    -0.792878101348E+03   -0.26578E-05   -0.27147E-05  7896   0.102E-02
   1 F= -.79287810E+03 E0= -.79287810E+03  d E =-.320695E-43  mag=    28.0000
  in kB      -1.35454    -2.82256    -3.73562     0.54273     0.76172    14.49163
  largest force 230.4 meV/Å
point 3
DAV:  17    -0.792889351878E+03   -0.24575E-05   -0.24012E-05  7776   0.110E-02
   1 F= -.79288935E+03 E0= -.79288935E+03  d E =-.285661E-35  mag=    28.0000
  in kB      -5.06990    -3.08643    -0.27849     1.07037    -1.36112    13.78223
  largest force 206.5 meV/Å
point 4
DAV:  16    -0.792913385567E+03   -0.18140E-05   -0.20174E-05  7672   0.102E-02
   1 F= -.79291339E+03 E0= -.79291339E+03  d E =-.832090E-11  mag=    28.0000
  in kB      -3.45474    -2.78743    -2.40824    -0.08975    -0.26933    16.12534
  largest force 94.8 meV/Å
point 5
DAV:  16    -0.792904472038E+03   -0.19530E-05   -0.19868E-05  7520   0.974E-03
   1 F= -.79290447E+03 E0= -.79290447E+03  d E =-.196652E-35  mag=    28.0000
  in kB      -2.22614    -2.78392    -3.66187    -0.16912     0.53832    16.01010
  largest force 134.0 meV/Å
point 6
DAV:  14    -0.792915843567E+03   -0.25557E-05   -0.29887E-05  8584   0.115E-02
   1 F= -.79291584E+03 E0= -.79291584E+03  d E =-.803419E-37  mag=    28.0000
  in kB      -2.68989    -2.85721    -2.83962     0.02996     0.10423    15.43439
  largest force 37.3 meV/Å
point 7
DAV:  15    -0.792914665903E+03   -0.26366E-05   -0.26774E-05  7040   0.877E-03
   1 F= -.79291467E+03 E0= -.79291467E+03  d E =-.281986E-36  mag=    28.0000
  in kB      -2.89670    -2.94484    -2.97159    -0.01472     0.08495    15.13779
  largest force 82.4 meV/Å
point 8
DAV:  32    -0.792915843880E+03   -0.25060E-05   -0.25075E-05  6904   0.886E-03
   1 F= -.79291584E+03 E0= -.79291584E+03  d E =-.266644E-13  mag=    28.0000
  in kB      -2.69687    -2.85859    -2.84175     0.03138     0.10395    15.43629
  largest force 37.3 meV/Å
point 9
DAV:  15    -0.792915730831E+03   -0.18720E-05   -0.19335E-05  7088   0.827E-03
   1 F= -.79291573E+03 E0= -.79291573E+03  d E =-.407413E-41  mag=    28.0000
  in kB      -3.08406    -2.89073    -2.91588    -0.05448    -0.08538    15.39917
  largest force 28.0 meV/Å
point 10
DAV:  13    -0.792916613172E+03   -0.24118E-05   -0.24283E-05  7280   0.107E-02
   1 F= -.79291661E+03 E0= -.79291661E+03  d E =-.240023E-36  mag=    28.0000
  in kB      -2.93593    -2.86928    -2.86925    -0.02869    -0.02062    15.47397
  largest force 13.5 meV/Å
```

The last point's cell, positions and forces are:

```
  volume of cell :      898.32
      direct lattice vectors                 reciprocal lattice vectors
     9.462540632  0.058083420  0.003866470     0.105986670 -0.049476459 -0.007605943
     4.104510342  8.788925396  0.023465260    -0.000697912  0.114122470 -0.006361949
     1.062514322  0.610491223 10.834607406    -0.000036311 -0.000229507  0.092313330

 POSITION                                       TOTAL-FORCE (eV/Angst)
 -----------------------------------------------------------------------------------
      6.94640      0.85466      7.80555        -0.000785      0.001329      0.001515
      7.00841      2.18993      0.59218        -0.000547     -0.002767     -0.001423
      6.74636      3.77141      9.27716         0.000377      0.000620     -0.001076
      2.78478      4.14252      6.62257        -0.002121     -0.000621     -0.000832
      4.38368      1.65616      6.10931         0.000081     -0.000613      0.000131
      3.89114      6.07477     10.23850         0.000778      0.001085      0.000452
      5.38376      4.66715      1.10834        -0.000207     -0.000666      0.000678
      4.58799      2.17506      2.80391         0.005636     -0.003458      0.008226
      3.77910      1.23637      0.48394         0.001056      0.005794      0.000938
      4.10586      3.15713      8.76918         0.000612      0.002094     -0.001006
      5.19775      4.14643      4.41015        -0.000973      0.000555     -0.000206
      6.00007      5.08752      6.73087        -0.001079      0.000732     -0.000471
     11.00815      3.30874      0.54330        -0.001250      0.001149      0.000133
     11.69009      5.18235      4.11884        -0.000707     -0.000155     -0.000140
     10.65334      6.29425      1.96337         0.000163      0.000188     -0.000568
      7.69298      7.19367     10.36749         0.001227     -0.002093      0.000005
      9.19632      4.50352      9.66116         0.000530     -0.001065      0.000335
      7.55955      8.52704      2.69472        -0.002857     -0.001187     -0.000869
     10.29598      8.17522      4.58846        -0.000194      0.000892     -0.003808
      9.28800      5.43844      6.03676         0.001860      0.000603     -0.001704
      8.28278      4.01548      4.11001        -0.004341      0.002004      0.000702
      7.76578      5.43793      1.64093        -0.000293     -0.000755      0.000481
     10.10812      7.18512      8.30016         0.000985      0.000312     -0.000463
     11.09327      8.53267     10.27952        -0.001634     -0.000007      0.000220
      6.33944      6.57786      4.54048        -0.001723      0.001330     -0.000289
      7.24216      8.51244      7.69090         0.002320     -0.002689     -0.000791
      2.00187      0.88573      5.56858        -0.002086      0.001736      0.000930
      7.54736      1.19290      3.09446         0.007714     -0.001098     -0.002368
      3.58132      6.93146      2.64891         0.001213     -0.000414      0.000531
      8.22691      3.07103      6.66622         0.002608      0.002204      0.002181
     11.12469      2.47910      8.37523         0.001794     -0.002457      0.002513
      4.82817      8.53586      9.76954         0.003139     -0.000280     -0.000792
     13.29744      7.24659      7.79745        -0.001396      0.001277      0.000124
     12.69018      8.86931      5.27216        -0.002011      0.000502      0.004123
      0.49606      0.87771      1.16758         0.002770     -0.002822     -0.002143
      1.51761      2.29477      3.08966        -0.004446      0.001291      0.001600
     10.09194      8.77866      8.94163        -0.000234     -0.000511      0.000760
      2.59065      3.82732      8.27517        -0.001348     -0.000316     -0.001750
      8.26261      3.10326      9.77024         0.000231     -0.000091      0.000112
      4.84406      6.94175      9.12435        -0.002056     -0.000845     -0.000048
     10.01073      2.57571      1.72118        -0.000253      0.000558     -0.000525
      6.28229      6.12700      1.13849        -0.000048      0.000249     -0.001742
     12.11945      5.57364      2.51312        -0.000182     -0.000453      0.000129
      4.59233      0.73178      1.89763        -0.001894     -0.001917      0.000356
      5.19558      5.59155      5.31339         0.001007     -0.000558      0.000344
      7.11724      0.80040      4.70000        -0.003007      0.000817     -0.000544
      7.59241      8.98390      6.09015        -0.000865      0.001004     -0.000732
      9.23661      3.79876      5.49349        -0.002037     -0.002126      0.000681
      7.86868      5.96528      8.09863         0.000624     -0.000015     -0.000178
      8.72803      6.48731      3.70007        -0.000520      0.000042     -0.000495
     10.78190      6.04018     10.65861        -0.000038     -0.000055     -0.000100
     11.54107      6.63649      6.20655         0.000120     -0.000051     -0.000250
      4.93693      4.03451     10.80150        -0.000754      0.000855     -0.001729
      5.90640      2.89607      7.24394         0.000267      0.000469     -0.000951
      6.61575      3.35610      2.64763        -0.000571     -0.000882     -0.001423
      3.16699      2.96885      4.56474         0.000068      0.000090     -0.000487
      2.97920      0.95947      9.94291         0.008220     -0.003463     -0.001578
     11.80064      8.53100      1.02847         0.008122     -0.007669     -0.007591
      9.52026      0.95258      7.39159        -0.002487      0.003881      0.005423
      5.15757      8.61365      3.52664        -0.008580      0.008436      0.005452
 -----------------------------------------------------------------------------------
    total drift:                                0.002788      0.001667      0.008906
```

The levels, in eV, are:

```
on the mesh  k = 0.3333 0.5000 0.0000  spin 1  highest filled 5.1406  lowest empty 6.9350
on the mesh  k = 0.3333 0.5000 0.5000  spin 1  highest filled 5.1402  lowest empty 6.8900
```

The gap is 6.8900 − 5.1406 = 1.7494 eV.

Step 2:

```
point 1
DAV:  33    -0.791844565533E+03   -0.17710E-05   -0.20625E-05  6504   0.746E-03
   1 F= -.79184457E+03 E0= -.79184457E+03  d E =-.110410E-21  mag=    28.0000
  in kB       7.11495     1.59151    10.17680    -2.63503     0.98031    56.41586
  largest force 1774.1 meV/Å
point 2
DAV:  19    -0.792214857050E+03   -0.18456E-05   -0.19644E-05  7592   0.918E-03
   1 F= -.79221486E+03 E0= -.79221486E+03  d E =-.106560E-36  mag=    28.0000
  in kB      -0.77416    -2.96660    -1.89634     1.16200     0.70654    29.84310
  largest force 221.4 meV/Å
point 3
DAV:  17    -0.792210982972E+03   -0.24145E-05   -0.23665E-05  7544   0.106E-02
   1 F= -.79221098E+03 E0= -.79221098E+03  d E =-.417647E-12  mag=    28.0000
  in kB      -5.57707    -3.59918    -0.72834     1.16579    -0.84630    28.05231
  largest force 202.1 meV/Å
point 4
DAV:  16    -0.792241395772E+03   -0.19922E-05   -0.23990E-05  8264   0.134E-02
   1 F= -.79224140E+03 E0= -.79224140E+03  d E =-.177409E-35  mag=    28.0000
  in kB      -3.50752    -2.90125    -2.41832     0.24061    -0.08445    30.32123
  largest force 74.6 meV/Å
point 5
DAV:  16    -0.792241391682E+03   -0.17863E-05   -0.19053E-05  7480   0.927E-03
   1 F= -.79224139E+03 E0= -.79224139E+03  d E =-.102571E-10  mag=    28.0000
  in kB      -3.35155    -3.05282    -3.20290     0.04761     0.17532    29.32847
  largest force 59.9 meV/Å
point 6
DAV:  33    -0.792241393401E+03   -0.18662E-05   -0.20331E-05  6576   0.739E-03
   1 F= -.79224139E+03 E0= -.79224139E+03  d E =-.706209E-14  mag=    28.0000
  in kB      -3.34467    -3.05039    -3.20929     0.04324     0.17713    29.32989
  largest force 60.3 meV/Å
point 7
DAV:  17    -0.792238297661E+03   -0.27164E-05   -0.28424E-05  7368   0.998E-03
   1 F= -.79223830E+03 E0= -.79223830E+03  d E =-.281620E-41  mag=    28.0000
  in kB      -2.95425    -3.11169    -3.13531    -0.14928    -0.11512    29.60132
  largest force 65.7 meV/Å
point 8
DAV:  16    -0.792245005178E+03   -0.18691E-05   -0.19638E-05  7072   0.797E-03
   1 F= -.79224501E+03 E0= -.79224501E+03  d E =-.311208E-37  mag=    28.0000
  in kB      -2.87692    -2.77988    -2.88119    -0.09621    -0.06252    29.26653
  largest force 16.7 meV/Å
point 9
DAV:  15    -0.792245171799E+03   -0.19261E-05   -0.19134E-05  6640   0.869E-03
   1 F= -.79224517E+03 E0= -.79224517E+03  d E =-.912313E-37  mag=    28.0000
  in kB      -2.83070    -2.84463    -2.85320    -0.08144    -0.10120    29.35731
  largest force 34.0 meV/Å
point 10
DAV:  14    -0.792245443144E+03   -0.18033E-05   -0.19127E-05  6568   0.726E-03
   1 F= -.79224544E+03 E0= -.79224544E+03  d E =-.121459E-10  mag=    28.0000
  in kB      -2.89544    -2.85125    -2.90875    -0.09056    -0.05605    29.33688
  largest force 11.4 meV/Å
```

The last point's cell, positions and forces are:

```
  volume of cell :      901.08
      direct lattice vectors                 reciprocal lattice vectors
     9.406852356  0.144508991  0.004202188     0.107083008 -0.050561489 -0.001774000
     4.159917875  8.808416350  0.050660895    -0.001754356  0.114394773 -0.006687890
     0.487562346  0.648122025 10.958077680    -0.000032953 -0.000509476  0.091288481

 POSITION                                       TOTAL-FORCE (eV/Angst)
 -----------------------------------------------------------------------------------
      6.52562      0.94635      7.88809         0.001502     -0.001298      0.000674
      6.94045      2.25342      0.60990         0.000603      0.001309      0.000952
      6.24386      3.87049      9.36628         0.000691     -0.000782      0.000598
      2.46815      4.17139      6.70457        -0.001823     -0.000934     -0.000508
      4.03655      1.69603      6.22314        -0.000501      0.000408      0.000415
      3.35430      6.11834     10.38175        -0.001815      0.002198      0.001559
      5.35072      4.72131      1.09180        -0.000568     -0.000175     -0.000621
      4.47665      2.17450      2.89186        -0.003100      0.002305     -0.001215
      3.75432      1.26183      0.52709        -0.002091     -0.000759     -0.000614
      3.65034      3.19144      8.90270         0.001144      0.003530     -0.000432
      4.93243      4.23699      4.42664         0.000115     -0.000789      0.000538
      5.63977      5.16176      6.78920         0.003307     -0.001275     -0.000327
      1.55919      3.27422      0.55606        -0.000633      0.001974      0.002034
     11.39060      5.33235      4.18830         0.002895      0.000933     -0.000283
     10.53735      6.43405      1.97462        -0.001322      0.001011      0.002399
      7.22809      7.24917     10.48781        -0.001395      0.000064      0.000541
      8.67909      4.57760      9.83666         0.000329     -0.000069     -0.000490
      7.42297      8.58181      2.74380        -0.000452      0.001369      0.000041
     10.05162      8.28688      4.60358        -0.002231     -0.000033      0.002878
      8.95391      5.49896      6.15531        -0.000546      0.000113      0.000595
      8.01811      4.07560      4.19037        -0.000135      0.000575     -0.001108
      7.71304      5.47564      1.69574        -0.001771      0.000926      0.000409
      9.65840      7.31865      8.37064         0.000356     -0.000752      0.001088
     10.57159      8.65982     10.39163        -0.004405      0.000748      0.002967
      6.14409      6.63855      4.61735        -0.001144     -0.000659      0.000658
      6.80976      8.60929      7.82008         0.000671     -0.000265     -0.003140
      1.67089      0.94565      5.61567         0.003159     -0.000722      0.000550
      7.41574      1.22198      3.12563        -0.004476     -0.000274      0.000300
      3.50187      6.93276      2.75906         0.000114      0.000393     -0.002207
      7.83184      3.14878      6.75240         0.002624     -0.003173     -0.001899
     10.62725      2.62591      8.42860         0.001083     -0.000401     -0.000343
      4.37867      8.55433      9.95139        -0.001161      0.000692     -0.001257
     12.86050      7.36097      7.93826         0.003254     -0.004024     -0.001503
     12.42316      8.93170      5.39243         0.000212     -0.002580     -0.003445
      0.45215      0.91515      1.14628        -0.000026      0.000137      0.000399
      1.39940      2.33102      3.11132        -0.002400      0.001050      0.001693
      9.65042      8.91787      9.00262         0.001393      0.000166     -0.000100
      2.16768      3.87630      8.34558         0.000100     -0.001757      0.001722
      7.72729      3.18799      9.92352         0.000738     -0.000064     -0.000443
      4.38394      6.95509      9.31478        -0.001949      0.002185     -0.000472
      9.91023      2.70193      1.69257        -0.000510     -0.001737     -0.000428
      6.27127      6.17324      1.11696        -0.000780      0.000066      0.000391
     11.94979      5.68623      2.60830        -0.000886      0.000291      0.000087
      4.47295      0.72993      1.98331        -0.000386      0.002429      0.000773
      4.93080      5.68644      5.32694        -0.000066     -0.000674      0.000133
      6.84987      0.86915      4.70394         0.001440     -0.000094      0.001986
      7.27624      9.05281      6.23649         0.000444      0.000019      0.001765
      8.89974      3.85558      5.62251         0.000930      0.000129     -0.000133
      7.44954      6.04602      8.18799         0.000976      0.000117      0.000295
      8.56215      6.52466      3.76149        -0.001581      0.001147      0.000834
     10.18879      6.19187     10.79078        -0.000963      0.000177      0.000934
     11.18377      6.74843      6.30986         0.000076     -0.000257      0.000990
      4.39330      4.07159     10.92708        -0.001618      0.000988      0.000256
      5.49106      2.99495      7.34102         0.001631     -0.000909      0.000716
      6.45859      3.39808      2.67917        -0.000496      0.000123      0.000547
      2.94476      3.02067      4.63079         0.000224      0.000267     -0.000190
      2.44184      1.01110     10.07539        -0.000863     -0.000384     -0.000175
     11.78042      8.61988      1.05114        -0.001707      0.000979     -0.001744
      9.09915      1.02193      7.48490         0.010170     -0.003374     -0.003912
      4.99324      8.69405      3.59405         0.003619     -0.000606     -0.005726
 -----------------------------------------------------------------------------------
    total drift:                                0.009178     -0.003690     -0.009780
```

The levels, in eV, are:

```
on the mesh  k = 0.3333 0.5000 0.0000  spin 1  highest filled 5.0928  lowest empty 6.8667
on the mesh  k = 0.0000 0.0000 0.0000  spin 1  highest filled 5.0904  lowest empty 6.8149
```

The gap is 6.8149 − 5.0928 = 1.7221 eV.

Step 3:

```
point 1
DAV:  33    -0.790750551046E+03   -0.20875E-05   -0.20777E-05  6512   0.730E-03
   1 F= -.79075055E+03 E0= -.79075055E+03  d E =-.240747E-15  mag=    28.0000
  in kB       6.33972     1.80582    12.14181    -2.61935     1.23992    70.44140
  largest force 1753.6 meV/Å
point 2
DAV:  18    -0.791158646112E+03   -0.19173E-05   -0.21505E-05  7880   0.100E-02
   1 F= -.79115865E+03 E0= -.79115865E+03  d E =-.166950E-34  mag=    28.0000
  in kB      -1.36074    -2.91640    -0.26720     0.69866     1.26351    42.53759
  largest force 201.5 meV/Å
point 3
DAV:  17    -0.791145526425E+03   -0.24749E-05   -0.25689E-05  7696   0.110E-02
   1 F= -.79114553E+03 E0= -.79114553E+03  d E =-.346842E-36  mag=    28.0000
  in kB      -4.84167    -3.18735    -0.97537     0.69500    -0.50396    40.43414
  largest force 175.5 meV/Å
point 4
DAV:  16    -0.791177161074E+03   -0.19442E-05   -0.25399E-05  8616   0.161E-02
   1 F= -.79117716E+03 E0= -.79117716E+03  d E =-.969860E-11  mag=    28.0000
  in kB      -3.57699    -2.67092    -2.54829     0.11084     0.02733    42.23833
  largest force 66.6 meV/Å
point 5
DAV:  16    -0.791175260577E+03   -0.16964E-05   -0.17929E-05  7192   0.894E-03
   1 F= -.79117526E+03 E0= -.79117526E+03  d E =-.255559E-34  mag=    28.0000
  in kB      -3.40216    -2.77489    -3.35677    -0.06857     0.22136    41.49747
  largest force 70.4 meV/Å
point 6
DAV:  15    -0.791179924524E+03   -0.20224E-05   -0.19254E-05  7200   0.103E-02
   1 F= -.79117992E+03 E0= -.79117992E+03  d E =-.267420E-34  mag=    28.0000
  in kB      -2.91567    -2.77178    -2.61470     0.09456     0.04798    41.65079
  largest force 27.4 meV/Å
point 7
DAV:  33    -0.791179925729E+03   -0.14299E-05   -0.20894E-05  6504   0.749E-03
   1 F= -.79117993E+03 E0= -.79117993E+03  d E =-.124274E-41  mag=    28.0000
  in kB      -2.93291    -2.77608    -2.60920     0.10329     0.05059    41.65361
  largest force 27.3 meV/Å
point 8
DAV:  13    -0.791179866295E+03   -0.23451E-05   -0.20214E-05  7400   0.111E-02
   1 F= -.79117987E+03 E0= -.79117987E+03  d E =-.237721E-11  mag=    28.0000
  in kB      -3.13570    -2.88290    -2.91390    -0.06037    -0.08512    41.40060
  largest force 27.9 meV/Å
point 9
DAV:  12    -0.791180518845E+03   -0.18056E-05   -0.20556E-05  7128   0.109E-02
   1 F= -.79118052E+03 E0= -.79118052E+03  d E =-.289228E-11  mag=    28.0000
  in kB      -3.04291    -2.84015    -2.81113    -0.01692    -0.03537    41.64564
  largest force 16.6 meV/Å
point 10
DAV:  14    -0.791180414637E+03   -0.14088E-05   -0.15084E-05  6384   0.796E-03
   1 F= -.79118041E+03 E0= -.79118041E+03  d E =-.131710E-10  mag=    28.0000
  in kB      -3.24036    -2.95274    -3.07336    -0.13822    -0.12530    41.61860
  largest force 34.6 meV/Å
point 11
DAV:  12    -0.791180717437E+03   -0.21618E-05   -0.25446E-05  6808   0.908E-03
   1 F= -.79118072E+03 E0= -.79118072E+03  d E =-.698105E-37  mag=    28.0000
  in kB      -3.05695    -2.84616    -2.82626    -0.02317    -0.04698    41.62040
  largest force 16.7 meV/Å
```

The last point's cell, positions and forces are:

```
  volume of cell :      906.07
      direct lattice vectors                 reciprocal lattice vectors
     9.359068018  0.209590797  0.005122312     0.107997347 -0.051413352  0.004148498
     4.197406926  8.824656276  0.095540984    -0.002562788  0.114616667 -0.007280891
    -0.091651076  0.702827613 11.096257490    -0.000027788 -0.000963139  0.090181250

 POSITION                                       TOTAL-FORCE (eV/Angst)
 -----------------------------------------------------------------------------------
      6.11735      1.04240      8.00422         0.000098     -0.000254      0.000092
      6.87552      2.31502      0.62729        -0.001021     -0.000935     -0.000367
      5.74251      3.98271      9.47081        -0.000878      0.000324     -0.000566
      2.14241      4.19905      6.81031         0.001505      0.000240      0.000943
      3.68855      1.73772      6.34470        -0.000265     -0.000847      0.000928
      2.79078      6.16858     10.52980         0.000726      0.000445      0.000364
      5.30879      4.77030      1.08908         0.000539      0.000420     -0.000440
      4.34275      2.19964      2.94443         0.000594      0.000046      0.000798
      3.72642      1.26915      0.55727        -0.000081      0.000492      0.000659
      3.18290      3.22646      9.05944        -0.000366     -0.000992      0.000816
      4.67173      4.30469      4.48958        -0.000888      0.000467     -0.000024
      5.27623      5.24120      6.87682        -0.000144      0.000079     -0.000287
      1.57864      3.30137      0.60247        -0.001814     -0.000113      0.000735
     11.11169      5.46934      4.27053        -0.001902      0.000852      0.000057
     10.40944      6.56333      2.01084        -0.000763      0.000422     -0.000272
      6.74160      7.31098     10.63860         0.001661      0.000425      0.000750
      8.16342      4.65431     10.02556        -0.000720      0.000137      0.000885
      7.27610      8.63900      2.80650         0.000017     -0.000225      0.001534
      9.79617      8.38047      4.66489        -0.000158      0.000617      0.000372
      8.60708      5.55585      6.28725        -0.000354      0.000221      0.001429
      7.75522      4.13578      4.27527        -0.000141      0.000241      0.001908
      7.65477      5.49961      1.76099         0.000144     -0.000655      0.001549
      9.21411      7.44429      8.47149        -0.001224      0.000498     -0.000807
     10.02478      8.78231     10.54243        -0.000702     -0.000226     -0.001151
      5.93361      6.68971      4.72139        -0.001128      0.000868      0.000120
      6.36613      8.70908      7.97225        -0.003128      0.000987     -0.001593
      1.33761      1.01364      5.67156         0.000302      0.001230     -0.001334
      7.25345      1.23975      3.16780         0.000762     -0.000868      0.000594
      3.40317      6.94565      2.86775        -0.000580     -0.000895      0.000418
      7.42450      3.21468      6.83101         0.000888     -0.000869     -0.000182
     10.12657      2.75882      8.50242        -0.000976      0.002122     -0.000516
      3.88943      8.58943     10.15937         0.000987     -0.000492     -0.000260
     12.42625      7.46500      8.09599        -0.000048     -0.000479      0.000910
     12.14944      8.97468      5.52572         0.000740     -0.001221      0.000138
      0.41161      0.95009      1.13493        -0.000234     -0.000158     -0.000674
      1.26767      2.36303      3.15115        -0.000889      0.000471     -0.000476
      9.20142      9.04846      9.09610         0.000619      0.001090     -0.000287
      1.73968      3.92864      8.43574        -0.000468     -0.000151     -0.000207
      7.18548      3.28097     10.09456        -0.000044     -0.000246      0.000618
      3.89925      6.98544      9.52960        -0.000952     -0.000925      0.001592
      9.81872      2.80304      1.67895         0.001502      0.002284     -0.001540
      6.25939      6.20839      1.10758         0.000215      0.000185     -0.000410
     11.76813      5.78857      2.71331        -0.000722      0.000589      0.001216
      4.34891      0.73699      2.05948         0.000129     -0.000561      0.000933
      4.66133      5.76901      5.37118        -0.000527      0.000655      0.000127
      6.59213      0.92245      4.72379         0.000671      0.000006     -0.001148
      6.93509      9.12469      6.40968        -0.000688      0.000248      0.001312
      8.55280      3.91064      5.75851        -0.001134     -0.001580      0.000891
      7.02768      6.13209      8.30287        -0.001206      0.000309      0.000478
      8.37111      6.56387      3.84368         0.000285     -0.000329      0.000816
      9.59452      6.33795     10.95681        -0.001371      0.000699      0.000270
     10.82305      6.83970      6.43469        -0.000461      0.000450      0.000754
      3.83392      4.11794     11.08022         0.000432     -0.000624      0.000545
      5.07731      3.09342      7.45215         0.000371     -0.000002     -0.000085
      6.30267      3.43013      2.71444         0.000821     -0.000301     -0.000304
      2.70934      3.07874      4.71632        -0.000883     -0.000097      0.000515
      1.89268      1.06906     10.21821         0.003272      0.004626      0.000788
     11.74396      8.69930      1.09343         0.000299     -0.004976     -0.006741
      8.67450      1.08617      7.58141         0.014680     -0.004906     -0.006207
      4.82903      8.76366      3.67850        -0.005401      0.001182     -0.000974
 -----------------------------------------------------------------------------------
    total drift:                                0.017531     -0.006026     -0.015203
```

The levels, in eV, are:

```
on the mesh  k = 0.0000 0.5000 0.0000  spin 1  highest filled 5.0052  lowest empty 6.8589
on the mesh  k = 0.0000 0.0000 0.0000  spin 1  highest filled 5.0023  lowest empty 6.7309
```

The gap is 6.7309 − 5.0052 = 1.7257 eV.

Step 4:

```
point 1
DAV:  33    -0.789316723769E+03   -0.23242E-05   -0.27276E-05  6488   0.788E-03
   1 F= -.78931672E+03 E0= -.78931672E+03  d E =-.287338E-14  mag=    28.0000
  in kB       4.93735     1.59180    14.44139    -2.55696     1.52346    81.91760
  largest force 1716.2 meV/Å
point 2
DAV:  18    -0.789758346230E+03   -0.20417E-05   -0.18995E-05  7416   0.906E-03
   1 F= -.78975835E+03 E0= -.78975835E+03  d E =-.166265E-36  mag=    28.0000
  in kB      -0.95934    -3.00947     2.57519     0.64606     1.81579    54.02097
  largest force 176.1 meV/Å
point 3
DAV:  19    -0.789751963767E+03   -0.27691E-05   -0.28484E-05  8096   0.112E-02
   1 F= -.78975196E+03 E0= -.78975196E+03  d E =-.269455E-37  mag=    28.0000
  in kB      -3.83351    -3.02504    -1.65475    -0.03648     0.14399    48.94081
  largest force 163.0 meV/Å
point 4
DAV:  19    -0.789775758709E+03   -0.21124E-05   -0.21665E-05  7640   0.102E-02
   1 F= -.78977576E+03 E0= -.78977576E+03  d E =-.151183E-36  mag=    28.0000
  in kB      -3.48070    -3.29232    -0.93777     0.46555     1.11549    52.45174
  largest force 36.7 meV/Å
point 5
DAV:  15    -0.789791371402E+03   -0.20798E-05   -0.21500E-05  7392   0.968E-03
   1 F= -.78979137E+03 E0= -.78979137E+03  d E =-.636134E-34  mag=    28.0000
  in kB      -3.45284    -2.84086    -2.47832    -0.00659     0.46537    50.78887
  largest force 32.4 meV/Å
point 6
DAV:  17    -0.789801490360E+03   -0.25866E-05   -0.26364E-05  7640   0.997E-03
   1 F= -.78980149E+03 E0= -.78980149E+03  d E =-.390371E-36  mag=    28.0000
  in kB      -2.25967    -2.45705    -2.96608    -0.16978    -0.47502    48.53898
  largest force 87.3 meV/Å
point 7
DAV:  20    -0.789810052377E+03   -0.21686E-05   -0.18117E-05  7184   0.900E-03
   1 F= -.78981005E+03 E0= -.78981005E+03  d E =-.167823E-35  mag=    28.0000
  in kB      -1.11225    -2.65573    -4.47293    -0.48959    -1.03473    46.05963
  largest force 156.2 meV/Å
point 8
DAV:  20    -0.789835401290E+03   -0.20286E-05   -0.20211E-05  7008   0.779E-03
   1 F= -.78983540E+03 E0= -.78983540E+03  d E =-.556742E-36  mag=    28.0000
  in kB      -1.41620    -3.22826    -4.77424    -0.64252    -1.09274    45.15722
  largest force 143.5 meV/Å
point 9
DAV:  33    -0.789835401858E+03   -0.20799E-05   -0.23775E-05  6504   0.774E-03
   1 F= -.78983540E+03 E0= -.78983540E+03  d E =-.434304E-17  mag=    28.0000
  in kB      -1.39663    -3.20732    -4.75607    -0.63973    -1.09211    45.15810
  largest force 143.4 meV/Å
point 10
DAV:  20    -0.789853357511E+03   -0.22937E-05   -0.24589E-05  7168   0.912E-03
   1 F= -.78985336E+03 E0= -.78985336E+03  d E =-.479964E-17  mag=    28.0000
  in kB      -2.16571    -3.71927    -3.12559    -0.37683    -0.29793    45.05862
  largest force 111.4 meV/Å
point 11
DAV:  19    -0.789870188980E+03   -0.23016E-05   -0.23198E-05  7752   0.101E-02
   1 F= -.78987019E+03 E0= -.78987019E+03  d E =-.905416E-14  mag=    28.0000
  in kB      -2.53941    -3.07097    -1.78288    -0.14824     0.79539    42.94392
  largest force 91.9 meV/Å
point 12
DAV:  20    -0.789891876894E+03   -0.18997E-05   -0.19137E-05  6872   0.873E-03
   1 F= -.78989188E+03 E0= -.78989188E+03  d E =-.906099E-15  mag=    28.0000
  in kB      -3.32819    -3.67654    -2.23842    -0.81093     0.23133    41.17404
  largest force 142.4 meV/Å
point 13
DAV:  19    -0.789913173268E+03   -0.22329E-05   -0.21850E-05  7752   0.101E-02
   1 F= -.78991317E+03 E0= -.78991317E+03  d E =-.138426E-17  mag=    28.0000
  in kB      -3.64253    -3.71678    -3.52794    -1.03303    -0.62238    38.78472
  largest force 194.0 meV/Å
point 14
DAV:  18    -0.789925885094E+03   -0.20509E-05   -0.21145E-05  7712   0.961E-03
   1 F= -.78992589E+03 E0= -.78992589E+03  d E =-.975072E-21  mag=    28.0000
  in kB      -3.93764    -3.49104    -4.06961    -1.17088    -0.71295    37.40635
  largest force 180.3 meV/Å
point 15
DAV:  18    -0.789924738652E+03   -0.22977E-05   -0.23517E-05  7440   0.934E-03
   1 F= -.78992474E+03 E0= -.78992474E+03  d E =-.828254E-13  mag=    28.0000
  in kB      -3.23139    -3.33680    -2.98944    -0.59779    -0.17871    37.53812
  largest force 159.8 meV/Å
point 16
DAV:  17    -0.789939136554E+03   -0.19106E-05   -0.19899E-05  7504   0.927E-03
   1 F= -.78993914E+03 E0= -.78993914E+03  d E =-.717583E-15  mag=    28.0000
  in kB      -2.31610    -2.15684    -2.57050    -0.07638    -0.38147    37.49815
  largest force 84.5 meV/Å
point 17
DAV:  13    -0.789942700991E+03   -0.20705E-05   -0.20687E-05  6984   0.914E-03
   1 F= -.78994270E+03 E0= -.78994270E+03  d E =-.120776E-13  mag=    28.0000
  in kB      -2.90786    -3.30363    -2.81745    -0.58539    -0.25573    37.36540
  largest force 76.1 meV/Å
point 18
DAV:  32    -0.789942699833E+03   -0.25564E-05   -0.27760E-05  6832   0.900E-03
   1 F= -.78994270E+03 E0= -.78994270E+03  d E =-.136518E-18  mag=    28.0000
  in kB      -2.94850    -3.33816    -2.85126    -0.58556    -0.25657    37.36808
  largest force 75.3 meV/Å
point 19
DAV:  15    -0.789945827602E+03   -0.22658E-05   -0.21273E-05  7248   0.977E-03
   1 F= -.78994583E+03 E0= -.78994583E+03  d E =-.368884E-12  mag=    28.0000
  in kB      -2.80896    -2.72931    -2.72520    -0.18843    -0.13557    37.33301
  largest force 23.9 meV/Å
point 20
DAV:  13    -0.789945949203E+03   -0.18509E-05   -0.19486E-05  7032   0.978E-03
   1 F= -.78994595E+03 E0= -.78994595E+03  d E =-.109724E-10  mag=    28.0000
  in kB      -2.76153    -2.49892    -2.74964     0.02568    -0.01995    37.08739
  largest force 35.3 meV/Å
point 21
DAV:  13    -0.789945828484E+03   -0.24248E-05   -0.18465E-05  6888   0.981E-03
   1 F= -.78994583E+03 E0= -.78994583E+03  d E =-.258724E-11  mag=    28.0000
  in kB      -2.84501    -2.75955    -2.75369    -0.18356    -0.13804    37.33639
  largest force 24.0 meV/Å
```

The last point's cell, positions and forces are:

```
  volume of cell :      933.32
      direct lattice vectors                 reciprocal lattice vectors
     9.531284798  0.052783156  0.007435788     0.105187334 -0.050139295  0.010230095
     4.124325019  8.690201691  0.185123854    -0.000633351  0.115551890 -0.008411061
    -0.709677786  0.819693224 11.314456057    -0.000058766 -0.001857675  0.088513404

 POSITION                                       TOTAL-FORCE (eV/Angst)
 -----------------------------------------------------------------------------------
      5.85069      0.87993      7.90190         0.006229      0.000155     -0.000759
      7.10945      1.99084      0.42478         0.000626     -0.007483      0.000045
      5.46777      3.70387      9.36142         0.010142      0.003429     -0.001730
      1.57954      4.41073      7.21549        -0.007432      0.002813      0.000943
      3.15810      1.88522      6.81497         0.005306     -0.013235      0.006953
      2.09348      6.32820     11.05701        -0.000773     -0.000769     -0.000226
      5.49648      4.50370      0.81827        -0.001499      0.002156     -0.004903
      4.53367      2.26336      2.60379         0.002210     -0.002446     -0.000314
      3.79974      1.06679      0.48619         0.010679     -0.002080      0.011905
      2.49698      3.50403      9.59369        -0.009878     -0.005115      0.000210
      4.12741      4.12315      5.02452        -0.002932      0.009107      0.007101
      4.86237      5.31403      7.14727        -0.004898      0.007509     -0.010164
     10.93772      3.40215      0.81192        -0.006134     -0.002194      0.004520
     10.80286      5.42298      4.52037         0.003270     -0.002913     -0.000971
     10.33811      6.40078      2.13624        -0.003004     -0.004501      0.003614
      6.29682      7.27885     10.87353         0.003772     -0.005408     -0.000342
      7.73592      4.56790     10.22199         0.005500     -0.004217      0.004216
      7.17315      8.61292      2.97445         0.011898     -0.000929     -0.008954
      9.61708      8.27542      4.74893         0.001571     -0.003230     -0.002238
      8.24621      5.47406      6.37369         0.005718      0.003929     -0.006114
      7.56340      3.99668      4.30926         0.007275     -0.002683      0.000813
      7.65884      5.32189      1.82068        -0.003095     -0.000390      0.003662
      8.69984      7.33730      8.68447        -0.000392      0.002218     -0.004583
      9.65909      8.71229     10.64880         0.001274     -0.003445     -0.005559
      5.61545      6.45840      4.84682         0.000285     -0.000443      0.001834
      5.77896      8.60896      8.25349        -0.000837      0.003787      0.004368
      0.98837      1.07272      5.81976         0.010366     -0.001709     -0.006444
      7.38193      1.01747      3.12488        -0.000316      0.001780      0.008009
      3.16368      6.80335      3.08523        -0.007681     -0.002576      0.002157
      7.25040      3.04471      6.83545         0.002201      0.011626     -0.009698
      9.77048      2.69360      8.71881        -0.013529      0.013924      0.000296
      3.36589      8.56156     10.46636         0.002455     -0.001887      0.001140
     11.93337      7.24611      8.50862        -0.003790      0.002318      0.003661
     11.97687      8.73581      5.69607        -0.003879      0.002099     -0.000038
      0.43339      0.91198      1.26090        -0.007395      0.004792     -0.000338
      1.12427      2.38558      3.32607        -0.009092      0.004646      0.001143
      8.82868      8.97487      9.20818         0.004933     -0.010854     -0.001515
      1.10384      4.09865      8.82422         0.018776     -0.003804      0.005489
      6.86617      3.11438     10.12417        -0.006673     -0.004443     -0.008435
      3.23659      6.92410      9.93641        -0.003393      0.010126      0.000792
      9.85832      2.58360      1.83881         0.012917      0.002703     -0.005061
      6.29914      5.99471      1.04196        -0.005669      0.004500      0.000932
     11.57897      5.58299      2.98169        -0.001505      0.006377     -0.001811
      4.39571      0.65107      2.02642        -0.005592      0.012702      0.011792
      4.26681      5.73198      5.60897         0.007739     -0.016755     -0.015277
      6.60718      0.85932      4.66532         0.005447     -0.010685     -0.002506
      6.47914      9.08555      6.77081        -0.003485      0.002475      0.001287
      8.34349      3.85323      5.81263        -0.010513     -0.010389      0.008085
      6.56582      6.05814      8.58816        -0.002715     -0.005212      0.003315
      8.12176      6.47279      3.96105        -0.001908      0.001405      0.000396
      9.03645      6.31223     11.23389        -0.000640     -0.000113      0.000508
     10.41047      6.82155      6.71578         0.002259     -0.000987      0.003080
      3.64910      3.33218      0.43358        -0.007573      0.006075      0.000795
      5.00538      3.05271      7.21359         0.006736     -0.004033     -0.002756
      6.66579      3.14001      2.35511        -0.001579     -0.001752      0.000846
      1.99430      3.25260      5.28339         0.002898      0.001024     -0.000482
      1.38204      1.14762     10.36074         0.014370      0.006718     -0.010344
     11.91471      8.31290      1.11467        -0.008841      0.002754     -0.007201
      8.44411      0.95521      7.73095        -0.007166     -0.001383      0.017894
      4.66358      8.59965      3.86155        -0.013044      0.004919     -0.003043
 -----------------------------------------------------------------------------------
    total drift:                               -0.013680      0.021445      0.005997
```

The levels, in eV, are:

```
on the mesh  k = 0.3333 0.5000 0.5000  spin 1  highest filled 4.6398  lowest empty 6.5241
on the mesh  k = 0.3333 0.5000 0.0000  spin 1  highest filled 4.6391  lowest empty 6.5063
```

The gap is 6.5063 − 4.6398 = 1.8665 eV.

The table follows the longest of each kind of bond that the unstrained crystal has, which are the contacts within 1.2 times an atom's nearest distance and under 1 Å longer than the sum of the covalent radii, or else under 1.1 times that sum, counting only a cation's distances to anions. Together, the steps are:

| strain (%) | stress (GPa) | energy (meV/atom) | volume (Å³/atom) | space group | gap on the mesh (eV) | cell's moment (μB) | largest atom's moment (μB) | longest Cd–O (Å) | longest Eu–O (Å) | longest Se–O (Å) | longest Sr–O (Å) |
| --- | --- | --- | --- | --- | --- | --- | --- | --- | --- | --- | --- |
| 0.00 | 0.001 | 0.00 | 14.927 | P1 | 1.757 | 28.00 | 6.80 | 2.536 | 2.706 | 1.733 | 2.709 |
| 5.31 | 1.547 | 3.88 | 14.972 | P1 | 1.749 | 28.00 | 6.79 | 2.589 | 2.734 | 1.730 | 2.732 |
| 10.63 | 2.934 | 15.07 | 15.018 | P1 | 1.722 | 28.00 | 6.79 | 2.626 | 2.755 | 1.730 | 2.752 |
| 15.99 | 4.162 | 32.81 | 15.101 | P1 | 1.726 | 28.00 | 6.78 | 2.657 | 2.781 | 1.730 | 2.785 |
| 21.93 | 3.734 | 53.39 | 15.555 | P1 | 1.867 | 28.00 | 6.76 | 3.822 | 2.875 | 1.732 | 2.872 |

In the relaxed steps the other five stresses stay within 0.014 GPa of the unstrained cell's. The first step's rise in stress over its strain is 29.1 GPa, where the elastic tensor, calculated separately, gives 30.2 for a very small one. The work of a step is the mean of stress times volume at its two ends, times its logarithmic strain, summed over the components. Up to step 3 that comes to 32.6 meV per atom, against a rise in energy of 32.8.

The highest stress is 4.16 GPa, at step 3, so the peak lies at a strain between 10.6 and 21.9%. If the curve bends downwards, no step rises by more than the one before it, so the peak is at most 2 × 4.162 − 2.934 = 5.39 GPa. The strength is then 4.16 to 5.39 GPa. At step 4 the bond that has stretched most in proportion, which need not be the longest, is Cd–O, from 2.34 Å at rest to 3.82. By the last relaxed step a new bond has formed, Cd–O, from 3.16 Å at rest to 2.58, so the structure is rearranging and not only stretching. A contact that was no bond at rest counts as a new one once it comes from beyond 1.25 to within 1.15 times its atom's nearest distance at rest, or from beyond 1.5 to within 1.2, if it is then under 1 Å longer than the sum of the covalent radii.

### All the loads

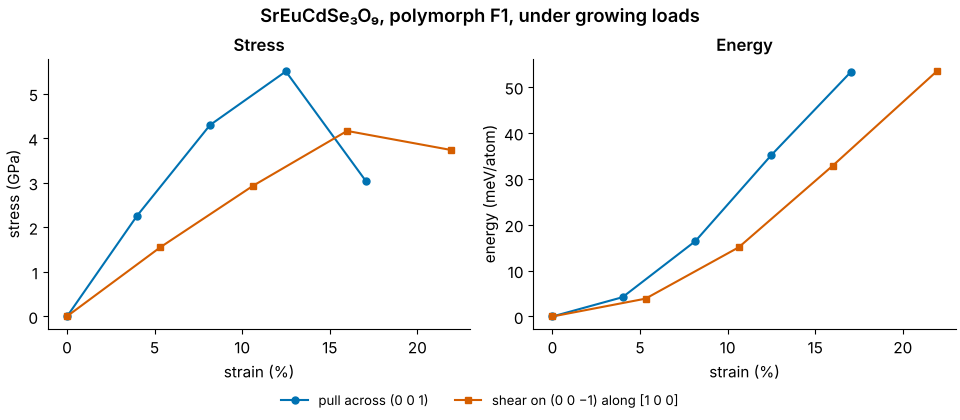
The stress (left) and the energy (right) of polymorph F1 along each load, with the other strains and the atoms relaxed at every step. A curve's peak, which lies near its highest point, is its ideal strength.

In the pull across (0 0 1), step 4 stopped short of the limits, with a force of 21 meV/Å. In the shear on (0 0 −1) along [1 0 0], step 4 stopped short of the limits, with a force of 24 meV/Å. These strengths are for a perfect crystal at 0 K, with its symmetry kept, and along these loads alone. The weakest direction may be another, and vibrations and flaws would lower them all. Their ranges come from the steps' size alone, and leave out the k-mesh and the functional's error.
